# Simulated properties of Ba5Eu2Se4O16, polymorph S2

The nominal charges in Ba5Eu2Se4O16 are Ba +2, Eu +3, Se +4 and O -2. A structure search gave the polymorphs and their orderings their names. “The learned potential” is the interatomic potential of that search. Our DFT code, like VASP, is a plane-wave DFT code. r²SCAN+EpsX is a hybrid whose share of exact exchange is set by the crystal's calculated ε∞. These logs supplement a report on the compound, whose other calculations supply the inputs that aren't derived here.

S2, an ordered state, as relaxed in r²SCAN+rVV10 with no U, in fractional coordinates:
P21; a 8.858, b 9.124, c 12.535, α 90.0, β 108.8, γ 90.0
Ba 2a 0.340 0.574 0.675
Ba 2a 0.177 0.094 0.343
Ba 2a 0.827 0.102 0.666
Ba 2a 0.641 0.588 0.320
Ba 2a 0.002 0.596 0.997
Eu 2a 0.999 0.346 0.499
Eu 2a 0.501 0.845 0.501
Se 2a 0.673 0.328 0.844
Se 2a 0.671 0.826 0.839
Se 2a 0.164 0.324 0.828
Se 2a 0.160 0.825 0.821
O 2a 0.954 0.097 0.490
O 2a 0.532 0.097 0.497
O 2a 0.969 0.857 0.304
O 2a 0.983 0.365 0.306
O 2a 0.390 0.857 0.300
O 2a 0.383 0.375 0.301
O 2a 0.871 0.858 0.882
O 2a 0.674 0.331 0.217
O 2a 0.338 0.333 0.800
O 2a 0.127 0.858 0.123
O 2a 0.874 0.141 0.175
O 2a 0.329 0.140 0.175
O 2a 0.325 0.641 0.157
O 2a 0.866 0.640 0.164
O 2a 0.256 0.891 0.509
O 2a 0.740 0.802 0.480
Ba has 8 or 9 O at 2.68–3.27 Å (uncounted ones from 3.29); Eu has 6 O at 2.24–2.39 Å; Se has 3 O at 1.69–1.73 Å.
By those neighbours, the Ba polyhedra share corners, edges and faces with one another and form a three-dimensional network; the Eu polyhedra share corners with one another and form sheets; no two Se share an anion. All the bonds between cations and anions together form a three-dimensional network.

A calculation below may use another cell or other axes, or relax the structure again.

## Magnetism of Ba5Eu2Se4O16, polymorph S2

These runs look for the magnetic ground state. They fix a Hubbard U, try several fillings of the open shells, and go on to compare spin orders where there are any to compare.

Starting structure, polymorph S2, as r²SCAN+rVV10 relaxed it
atoms  volume (Å³ an atom)
54     17.759

Our DFT code, linear response in r²SCAN+U, polymorph S2, in a first state, with U in = Eu 4.0 eV, cell repeated 1×1×1
Crystal: 54 atoms, lattice volume = 958.976 Å³
Eu (atom 50 and its equivalents): n₀ = 6.1415, χ₀ = -0.0881 eV⁻¹, χ = -0.0672 eV⁻¹, U = 3.525 eV
Eu (atom 51 and its equivalents): n₀ = 6.1583, χ₀ = -0.0950 eV⁻¹, χ = -0.0706 eV⁻¹, U = 3.628 eV

Our DFT code, linear response in r²SCAN+U, polymorph S2, in the lowest state of the search below, with U in = Eu 3.58 eV, cell repeated 1×1×1
Crystal: 54 atoms, lattice volume = 958.976 Å³
Eu (atom 50 and its equivalents): n₀ = 6.1541, χ₀ = -0.0993 eV⁻¹, χ = -0.0726 eV⁻¹, U = 3.696 eV
Eu (atom 51 and its equivalents): n₀ = 6.1715, χ₀ = -0.1061 eV⁻¹, χ = -0.0757 eV⁻¹, U = 3.781 eV

U by element, polymorph S2. The U used comes from the state before the last search, as the mean over that element's sites, and the last column is how far it moves when recalculated in that search's lowest state
element  U used (eV)  from             change (eV)
Eu       3.58         linear response  0.16

Occupation-matrix control in r²SCAN+U, polymorph S2, Eu with 6 electrons: 11 of 11 starts converged (its two orbital bases give 11 distinct high-spin fillings), and the lowest 10 are listed
start                                              above lowest (eV an ion)  gap (eV)  moments (μB)
↑ z3 xz2 yz2 z(x2-y2) xyz y(3x2-y2), ↓ none        0.0000                    1.45      Eu |m| 5.90 to 5.91
↑ z3 xz2 yz2 z(x2-y2) xyz x(x2-3y2), ↓ none        0.0028                    1.34      Eu |m| 5.90 to 5.91
↑ z3 xz2 z(x2-y2) xyz x(x2-3y2) y(3x2-y2), ↓ none  0.0028                    1.34      Eu |m| 5.90 to 5.91
↑ x3 z3 x(y2-z2) y(z2-x2) z(x2-y2) xyz, ↓ none     0.0691                    1.09      Eu |m| 5.90 to 5.91
↑ y3 z3 x(y2-z2) y(z2-x2) z(x2-y2) xyz, ↓ none     0.1158                    0.95      Eu |m| 5.89 to 5.90
↑ x3 y3 z3 x(y2-z2) y(z2-x2) xyz, ↓ none           0.2115                    1.08      Eu |m| 5.85 to 5.86
↑ x3 y3 z3 y(z2-x2) z(x2-y2) xyz, ↓ none           0.2171                    1.17      Eu |m| 5.85 to 5.86
↑ x3 y3 z3 x(y2-z2) z(x2-y2) xyz, ↓ none           0.2258                    1.08      Eu |m| 5.85 to 5.86
↑ x3 y3 z3 x(y2-z2) y(z2-x2) z(x2-y2), ↓ none      0.3039                    1.01      Eu |m| 5.83 to 5.84
↑ x3 y3 x(y2-z2) y(z2-x2) z(x2-y2) xyz, ↓ none     0.3268                    0.75      Eu |m| 5.85 to 5.87

Our DFT code, U-ramping in r²SCAN+U, polymorph S2 (some columns)
ramp step   1: up U = 0.0000 eV  F+E_penalty+E_count = -156823.57192820 eV  (n_scf = 76, accepted)
ramp step   2: up U = 0.2500 eV  F+E_penalty+E_count = -156823.39226075 eV  (n_scf = 31, accepted)
ramp step   3: up U = 0.5000 eV  F+E_penalty+E_count = -156823.23316150 eV  (n_scf = 25, accepted)
ramp step   4: up U = 1.0000 eV  F+E_penalty+E_count = -156822.93424459 eV  (n_scf = 24, accepted)
ramp step   5: up U = 1.5000 eV  F+E_penalty+E_count = -156822.65358515 eV  (n_scf = 23, accepted)
ramp step   6: up U = 2.2500 eV  F+E_penalty+E_count = -156822.26208368 eV  (n_scf = 30, accepted)
ramp step   7: up U = 3.0000 eV  F+E_penalty+E_count = -156821.90320917 eV  (n_scf = 36, accepted)
ramp step   8: up U = 3.5800 eV  F+E_penalty+E_count = -156821.64691293 eV  (n_scf = 36, accepted)

The routes to the ground state at that U, polymorph S2. Each is named for its start, which the run is free to leave. The fillings tried have the nominal charge's count of electrons, or one within an electron of it. Where none of them beat the state that the search began with, an element's lowest filling is that state's
route                          E (eV)         gap (eV)  moments (μB)
lowest of all                  -156821.67153  1.547     Eu +5.91,-5.91,-5.91,+5.91
each element's lowest filling  -156821.65822  1.445     Eu +5.91,+5.90,+5.90,+5.91
Our code's search              -156821.67153  1.547     Eu +5.91,-5.91,-5.91,+5.91
U-ramping                      -156821.64691  1.345     Eu +5.90,+5.91,+5.91,+5.90

Unlike fillings after relaxation of the cell and atoms in r²SCAN+U+D4, polymorph S2. The spin orders are calculated on filling 1
state      atoms  volume (Å³ an atom)  space group  E (eV)         gap (eV)  moments (μB)
filling 1  54     17.899               P2_1         -156825.69096  1.438     Eu +5.91,+5.91,+5.91,+5.91
filling 2  54     17.895               P1           -156825.68051  1.444     Eu +5.91,+5.91,+5.91,+5.91

The primitive cell to which the supercells and wavevectors below refer, and its spins, polymorph S2
a =   8.8817   0.0004   0.0080  (Å; length 8.882)
b =   0.0004   9.1589  -0.0002  (Å; length 9.159)
c =  -4.0844  -0.0004  11.8778  (Å; length 12.560)
element  fractional position   moment (μB)
Eu       0.9987 0.3451 0.4983  +5.91
Eu       0.5010 0.8451 0.5012  +5.91
Eu       0.4996 0.3452 0.4986  +5.91
Eu       0.0019 0.8450 0.5016  +5.91

Collinear spin orders in r²SCAN+U, polymorph S2, with the occupation matrices held (which in tests changed such energies by up to about a third): the lowest 14 of 24, each against parallel spins in its own supercell (rows of the matrix on the primitive cell)
supercell    spins     above parallel (meV a primitive cell)  gap (eV)
100/010/002  udduduud  -11.907                                1.55
100/010/001  uddu      -11.222                                1.56
100/011/002  uudddduu  -9.397                                 1.65
100/020/001  uudddduu  -8.902                                 1.66
100/010/002  uudddduu  -7.294                                 1.64
100/010/001  uudd      -6.547                                 1.65
101/010/002  uuuddddu  -6.415                                 1.55
200/010/001  uuuddddu  -6.415                                 1.55
101/010/002  uudddduu  -5.659                                 1.58
200/010/001  uudddduu  -5.659                                 1.58
100/010/001  uudu      -3.600                                 1.48
110/020/001  uuuudddd  -3.292                                 1.64
100/010/001  uuud      -3.006                                 1.54
101/010/002  uuuudddd  -2.566                                 1.62

The order that is called the lowest from here on, polymorph S2
udduduud in 100/010/002

Our DFT code, HSE06, polymorph S2, the lowest order, run in supercell 100/010/002
Crystal: 108 atoms, lattice volume = 1933.041 Å³
Magnetization: 0.0000 μB (488.0000 up, 488.0000 down)
Absolute magnetization: 49.2064 μB (∫|ρ↑−ρ↓|, with the PAW one-centre terms)
E sigma→0 (E₀):  -313132.595523 eV

Our DFT code, HSE06, polymorph S2, a rival (uddu in 100/010/001), run in supercell 100/010/002
Crystal: 108 atoms, lattice volume = 1933.041 Å³
Magnetization: 0.0000 μB (488.0000 up, 488.0000 down)
Absolute magnetization: 49.2064 μB (∫|ρ↑−ρ↓|, with the PAW one-centre terms)
E sigma→0 (E₀):  -313132.595524 eV

That rival above the lowest order, polymorph S2. It is the closest among the orders that fit one supercell with the lowest, kept their moments before the hybrid and differ from it in the fitted pairs' alignments. The hybrid's difference is rounded to a hundredth of a meV
functional  meV a primitive cell
r²SCAN+U    0.686
HSE06       -0.000

The lowest order after its own relaxation in r²SCAN+U+D4, polymorph S2. A supercell has its own k-mesh, so this energy doesn't compare with the primitive cell's
state         atoms  volume (Å³ an atom)  space group  E (eV)         gap (eV)  moments (μB)
lowest order  108    17.899               P2_1         -313651.40741  1.533     Eu +5.92,-5.92,-5.92,+5.92,-5.92,+5.92,+5.92,-5.92



Our DFT code, the run with spin–orbit coupling, polymorph S2. Fully relativistic potentials give this energy a zero of its own.
r²SCAN+U gives a shell that isn't half full too little orbital moment, in an f shell by several times, so its orbital and total moments here are unreliable
Magnetization: |M| = 0.0000 μB,  M = (+0.0000, +0.0000, +0.0000) μB
E sigma→0 (E₀):  -313175.889003 eV
--- Hubbard shell moments (per corrected site; Tr N in electrons; μ in μ_B) ---
  shell 0 (Eu): Tr N=6.1480  μ_S=(+5.9668, +0.0006, -0.0001)  μ_L=(-0.3355, -0.0215, +0.0067)  μ=(+5.6314, -0.0208, +0.0066)
  shell 1 (Eu): Tr N=6.1640  μ_S=(-5.9745, -0.0010, -0.0004)  μ_L=(+0.3145, +0.0286, +0.0076)  μ=(-5.6600, +0.0276, +0.0072)
  shell 2 (Eu): Tr N=6.1639  μ_S=(-5.9744, +0.0008, -0.0006)  μ_L=(+0.3133, -0.0286, +0.0083)  μ=(-5.6611, -0.0278, +0.0078)
  shell 3 (Eu): Tr N=6.1483  μ_S=(+5.9671, -0.0007, -0.0001)  μ_L=(-0.3362, +0.0210, +0.0057)  μ=(+5.6309, +0.0203, +0.0056)
  shell 4 (Eu): Tr N=6.1480  μ_S=(-5.9668, -0.0006, +0.0001)  μ_L=(+0.3355, +0.0215, -0.0067)  μ=(-5.6314, +0.0208, -0.0066)
  (the other shells' lines are left out)

Our DFT code, high-frequency dielectric tensor by linear response in HSE06, polymorph S2, and the hybrid's share of exact exchange
  3.323    0.000    0.082
  0.000    3.365    0.000
  0.082    0.000    3.058
3 / trace = 3 / 9.747 = 0.308
Our DFT code warned that the k-mesh looks too coarse for this response.

On the structure relaxed in r2SCAN+EpsX+D4, polymorph S2 (108 atoms, P2_1, 17.536 Å³ an atom). The gaps are between the points of a coarse k-mesh, and so are upper limits
method and order                E (eV)         gap (eV)  net moment (μB)  moments (μB)
r2SCAN+EpsX+D4, lowest order    -313592.78235  5.603     0.0              Eu +5.90,-5.89,-5.89,+5.90,-5.90,+5.89,+5.89,-5.90
r2SCAN+EpsX+D4, parallel spins  -313592.76965  5.519     48.0             Eu +5.90,+5.89,+5.89,+5.90,+5.90,+5.89,+5.89,+5.90
HSE06+D4, lowest order          -313151.91932  3.214     0.0              Eu +5.88,-5.88,-5.88,+5.88,-5.88,+5.88,+5.88,-5.88

The lowest order's own cell after that relaxation, and its moments over 0.3 μB, polymorph S2
a =   8.8379   0.0001   0.0089  (Å; length 8.838)
b =   0.0001   9.1049  -0.0001  (Å; length 9.105)
c =   0.7118  -0.0002  23.5368  (Å; length 23.548)
element  fractional position   moment (μB)
Eu       0.7498 0.3453 0.2491  +5.90
Eu       0.2508 0.8451 0.2506  -5.89
Eu       0.2498 0.3451 0.2493  -5.89
Eu       0.7509 0.8452 0.2508  +5.90
Eu       0.2497 0.3453 0.7491  -5.90
Eu       0.7508 0.8451 0.7506  +5.89
Eu       0.7498 0.3451 0.7493  +5.89
Eu       0.2509 0.8452 0.7508  -5.90

### Limits

An order is the lowest only among the collinear ones that were tried, and on the one state of the open shells that they started from. Any temperature is for classical spins with fitted couplings. For an open f shell that isn't half filled, those leave out the shell's large anisotropy, and the temperature is no prediction.

## Charges and bonding of Ba5Eu2Se4O16 in polymorph S2

It is one ordered structure, in space group P21.

Bader's analysis divides space at the surfaces across which the electron density has no gradient, so that each nucleus has a basin. The basins were found in the density of all electrons, rebuilt from the projector-augmented waves, with the weights of Yu and Trinkle in critic2. The smooth valence density was then added up in them, since a grid can't resolve the cusps at the nuclei.

The cell has 54 atoms, and these vectors in Å, which fix the axes x, y and z and all fractional coordinates: a₁ = (8.8583, 0.0000, 0.0149); a₂ = (0.0000, 9.1244, 0.0000); a₃ = (-4.0644, 0.0000, 11.8577). The density is that of r²SCAN+rVV10 in VASP at 600 eV, on a 3×3×2 mesh of k-points, and is tabulated on a grid of 128×144×180 points. A Hubbard U − J of 6.7 eV on the f shell of Eu is added, as calculated in VASP for this composition, chosen within the range tried to match HSE06's gap, and the structure is kept as it was relaxed, without a U and with the relaxation's own spins. That relaxation ended with no gap. The spins are in the lowest collinear order that was found for a cell of 54 atoms, with opposed sublattices.

```
       N       E                     dE             d eps       ncg     rms          rms(c)
DAV:   1    -0.848630036667E+03   -0.84863E+03   -0.20252E-03 19665   0.150E-01    0.709E-02
DAV:   2    -0.848630086614E+03   -0.49947E-04   -0.47008E-04 14430   0.787E-02    0.560E-02
DAV:   3    -0.848630103400E+03   -0.16785E-04   -0.12054E-04 10530   0.395E-02    0.508E-02
DAV:   4    -0.848630130584E+03   -0.27184E-04   -0.64005E-05  9660   0.407E-02    0.248E-02
DAV:   5    -0.848630145075E+03   -0.14491E-04   -0.29305E-05  9225   0.303E-02
   1 F= -.84863015E+03 E0= -.84863015E+03  d E =-.822052E-17  mag=     0.0000
```

This is critic2's table, with the atoms in order of atomic number. Volumes are in bohr³, each of 0.14818 Å³. The last column has the valence electrons in each basin, and the columns cp, ncp and mult, which label the sites, aren't used. Nor are Pop and Lap, the sums of the whole density and its Laplacian, which the cusps spoil.

```
* Integrated atomic properties
# Integrable properties 1 to 4
# Id   cp   ncp   Name  Z   mult     Volume            Pop             Lap          electrons
  1    1    1      O    8   --   1.12560449E+02  9.50225112E+00 -3.05599640E+00  7.43649085E+00
  2    2    1      O    8   --   1.12560486E+02  9.50225278E+00 -3.05603314E+00  7.43649174E+00
  3    3    2      O    8   --   1.05155677E+02  9.43236681E+00 -7.14886287E-01  7.43288569E+00
  4    4    2      O    8   --   1.05155727E+02  9.43236968E+00 -7.14888588E-01  7.43288513E+00
  5    5    3      O    8   --   9.35519080E+01  9.22245788E+00  2.82935485E+00  7.21786739E+00
  6    6    3      O    8   --   9.35518259E+01  9.22245927E+00  2.82939965E+00  7.21786597E+00
  7    7    4      O    8   --   9.41596990E+01  9.22028061E+00  2.44986068E+00  7.21712611E+00
  8    8    4      O    8   --   9.41595253E+01  9.22027633E+00  2.44960327E+00  7.21712456E+00
  9    9    5      O    8   --   9.44774841E+01  9.24800001E+00 -2.24244186E-01  7.22495168E+00
  10   10   5      O    8   --   9.44774491E+01  9.24799964E+00 -2.24282533E-01  7.22495046E+00
  11   11   6      O    8   --   9.56053099E+01  9.30256755E+00  2.65173626E+00  7.22476756E+00
  12   12   6      O    8   --   9.56052279E+01  9.30256585E+00  2.65171732E+00  7.22476660E+00
  13   13   7      O    8   --   9.92170916E+01  9.16856481E+00  2.79082922E+00  7.19456403E+00
  14   14   8      O    8   --   1.25285251E+02  9.18324747E+00 -1.19304773E+00  7.18330930E+00
  15   15   9      O    8   --   1.28117742E+02  9.27606806E+00  7.02659824E+00  7.17985504E+00
  16   16   10     O    8   --   9.85462393E+01  9.19977884E+00  2.67714561E+00  7.19671086E+00
  17   17   8      O    8   --   1.25285101E+02  9.18324846E+00 -1.19303923E+00  7.18330774E+00
  18   18   7      O    8   --   9.92172199E+01  9.16856814E+00  2.79123982E+00  7.19456575E+00
  19   19   10     O    8   --   9.85461705E+01  9.19977687E+00  2.67734220E+00  7.19671002E+00
  20   20   9      O    8   --   1.28117843E+02  9.27606649E+00  7.02655962E+00  7.17985480E+00
  21   21   11     O    8   --   1.17793458E+02  9.18794495E+00  1.71733568E+00  7.20378714E+00
  22   22   11     O    8   --   1.17792933E+02  9.18794129E+00  1.71717923E+00  7.20378356E+00
  23   23   12     O    8   --   1.24024533E+02  9.18945931E+00  2.26396993E-01  7.19226090E+00
  24   24   12     O    8   --   1.24024050E+02  9.18945149E+00  2.27326179E-01  7.19225233E+00
  25   25   13     O    8   --   1.26496515E+02  9.17033870E+00  1.98733169E+00  7.19293575E+00
  26   26   13     O    8   --   1.26495416E+02  9.17032829E+00  1.98844114E+00  7.19292359E+00
  27   27   14     O    8   --   1.22953241E+02  9.20509964E+00 -7.95013709E-01  7.20181312E+00
  28   28   14     O    8   --   1.22952867E+02  9.20509386E+00 -7.95042354E-01  7.20181057E+00
  29   29   15     O    8   --   1.04844284E+02  9.38142495E+00  6.31477683E+00  7.40985391E+00
  30   30   16     O    8   --   1.05081462E+02  9.37435694E+00  8.45044695E+00  7.41542635E+00
  31   31   16     O    8   --   1.05081444E+02  9.37435891E+00  8.45048530E+00  7.41542396E+00
  32   32   15     O    8   --   1.04844272E+02  9.38142654E+00  6.31471629E+00  7.40985231E+00
  33   33   17     Se   34  --   1.21987767E+02  3.42562188E+01 -6.22519724E+00  4.02292941E+00
  34   34   17     Se   34  --   1.21987143E+02  3.42562070E+01 -6.22405073E+00  4.02291693E+00
  35   35   18     Se   34  --   1.23798421E+02  3.84602051E+01 -3.49760052E+00  4.02358219E+00
  36   36   18     Se   34  --   1.23797377E+02  3.84601918E+01 -3.49669625E+00  4.02357067E+00
  37   37   19     Se   34  --   1.08577170E+02  3.36206649E+01 -4.00930003E+00  4.03740961E+00
  38   38   19     Se   34  --   1.08576586E+02  3.36206609E+01 -4.00915613E+00  4.03740470E+00
  39   39   20     Se   34  --   1.12242899E+02  3.06101020E+01 -1.78710452E+00  4.03500234E+00
  40   40   20     Se   34  --   1.12242414E+02  3.06100980E+01 -1.78750601E+00  4.03499882E+00
  41   41   21     Ba   56  --   1.68043078E+02  5.18308783E+01 -1.59533485E+00  8.39848673E+00
  42   42   22     Ba   56  --   1.59393227E+02  5.24771840E+01  1.20937798E+00  8.41051785E+00
  43   43   23     Ba   56  --   1.60473005E+02  5.37274179E+01  7.66433935E-01  8.40490237E+00
  44   44   24     Ba   56  --   1.68080375E+02  5.25545810E+01 -2.12286161E+00  8.39425235E+00
  45   45   25     Ba   56  --   1.64279300E+02  5.24082482E+01 -2.47699997E-01  8.35656695E+00
  46   46   25     Ba   56  --   1.64279303E+02  5.24082478E+01 -2.47793884E-01  8.35656647E+00
  47   47   22     Ba   56  --   1.59393240E+02  5.24771842E+01  1.20937312E+00  8.41051783E+00
  48   48   21     Ba   56  --   1.68042981E+02  5.18308772E+01 -1.59531874E+00  8.39848680E+00
  49   49   24     Ba   56  --   1.68080498E+02  5.25545818E+01 -2.12291708E+00  8.39425341E+00
  50   50   23     Ba   56  --   1.60472944E+02  5.37274172E+01  7.66546718E-01  8.40490113E+00
  51   51   26     Eu   63  --   1.01708609E+02  6.37626970E+01 -1.06380162E+01  1.48873264E+01
  52   52   27     Eu   63  --   9.92929182E+01  6.13465281E+01 -4.99340664E+00  1.49044541E+01
  53   53   27     Eu   63  --   9.92929213E+01  6.13465275E+01 -4.99340426E+00  1.49044560E+01
  54   54   26     Eu   63  --   1.01708641E+02  6.37626977E+01 -1.06377159E+01  1.48873258E+01
------------------------------------------------------------------------------------------------
  Sum                            6.47148872E+03  1.34663781E+03 -5.89235327E-11  4.08000004E+02
```

critic2 took 7.2 s, reading the grids included, with 16 threads (Intel(R) Xeon(R) Processor).

The basins hold 408.001 of the cell's 408 valence electrons, and fill 958.97 of its 958.98 Å³. An atom's charge is the valence count that the calculation gives it, less the electrons N in its basin. Its radius is that of a sphere of the basin's volume.

The moments are sums of VASP's spin density in soft-edged spheres round the atoms, as large as can be without overlapping (radii Eu 1.02 Å). They miss the spin between the spheres, so they can lie below VASP's projected moments.

| Site | Atoms | Fractional position | Valence | N | Charge (e) | Volume (Å³) | Radius (Å) | Moment in a sphere (μB) |
| --- | --- | --- | --- | --- | --- | --- | --- | --- |
| Ba1 | 2 | 0.340 0.574 0.675 | 10 | 8.399 | +1.601 | 24.90 | 1.81 | 0.00, 0.00 |
| Ba2 | 2 | 0.177 0.094 0.343 | 10 | 8.411 | +1.589 | 23.62 | 1.78 | 0.00, 0.00 |
| Ba3 | 2 | 0.827 0.102 0.666 | 10 | 8.405 | +1.595 | 23.78 | 1.78 | 0.00, 0.00 |
| Ba4 | 2 | 0.641 0.588 0.320 | 10 | 8.394 | +1.606 | 24.91 | 1.81 | 0.00, 0.00 |
| Ba5 | 2 | 0.002 0.596 0.997 | 10 | 8.357 | +1.643 | 24.34 | 1.80 | 0.00, 0.00 |
| Eu1 | 2 | 0.999 0.346 0.499 | 17 | 14.887 | +2.113 | 15.07 | 1.53 | +5.91, +5.91 |
| Eu2 | 2 | 0.501 0.845 0.501 | 17 | 14.905 | +2.095 | 14.71 | 1.52 | -5.92, -5.92 |
| Se1 | 2 | 0.673 0.328 0.844 | 6 | 4.023 | +1.977 | 18.08 | 1.63 | 0.00, 0.00 |
| Se2 | 2 | 0.671 0.826 0.839 | 6 | 4.024 | +1.976 | 18.34 | 1.64 | 0.00, 0.00 |
| Se3 | 2 | 0.164 0.324 0.828 | 6 | 4.037 | +1.963 | 16.09 | 1.57 | 0.00, 0.00 |
| Se4 | 2 | 0.160 0.825 0.821 | 6 | 4.035 | +1.965 | 16.63 | 1.58 | 0.00, 0.00 |
| O1 | 2 | 0.954 0.097 0.490 | 6 | 7.436 | -1.436 | 16.68 | 1.59 | -0.04, -0.04 |
| O2 | 2 | 0.532 0.097 0.497 | 6 | 7.433 | -1.433 | 15.58 | 1.55 | +0.04, +0.04 |
| O3 | 2 | 0.969 0.857 0.304 | 6 | 7.218 | -1.218 | 13.86 | 1.49 | -0.01, -0.01 |
| O4 | 2 | 0.983 0.365 0.306 | 6 | 7.217 | -1.217 | 13.95 | 1.49 | -0.01, -0.01 |
| O5 | 2 | 0.390 0.857 0.300 | 6 | 7.225 | -1.225 | 14.00 | 1.50 | +0.01, +0.01 |
| O6 | 2 | 0.383 0.375 0.301 | 6 | 7.225 | -1.225 | 14.17 | 1.50 | +0.01, +0.01 |
| O7 | 2 | 0.871 0.858 0.882 | 6 | 7.195 | -1.195 | 14.70 | 1.52 | 0.00, 0.00 |
| O8 | 2 | 0.674 0.331 0.217 | 6 | 7.183 | -1.183 | 18.57 | 1.64 | 0.00, 0.00 |
| O9 | 2 | 0.338 0.333 0.800 | 6 | 7.180 | -1.180 | 18.99 | 1.65 | 0.00, 0.00 |
| O10 | 2 | 0.127 0.858 0.123 | 6 | 7.197 | -1.197 | 14.60 | 1.52 | 0.00, 0.00 |
| O11 | 2 | 0.874 0.141 0.175 | 6 | 7.204 | -1.204 | 17.46 | 1.61 | 0.00, 0.00 |
| O12 | 2 | 0.329 0.140 0.175 | 6 | 7.192 | -1.192 | 18.38 | 1.64 | 0.00, 0.00 |
| O13 | 2 | 0.325 0.641 0.157 | 6 | 7.193 | -1.193 | 18.74 | 1.65 | 0.00, 0.00 |
| O14 | 2 | 0.866 0.640 0.164 | 6 | 7.202 | -1.202 | 18.22 | 1.63 | 0.00, 0.00 |
| O15 | 2 | 0.256 0.891 0.509 | 6 | 7.410 | -1.410 | 15.54 | 1.55 | 0.00, 0.00 |
| O16 | 2 | 0.740 0.802 0.480 | 6 | 7.415 | -1.415 | 15.57 | 1.55 | 0.00, 0.00 |

For an error bar the charges were found again in r²SCAN+U with lighter settings: 500 eV, a 1×1×1 mesh, a grid of 108×108×150 points and no rVV10.

```
* Integrated atomic properties
# Integrable properties 1 to 4
# Id   cp   ncp   Name  Z   mult     Volume            Pop             Lap          electrons
  1    1    1      O    8   --   1.12444309E+02  9.35787090E+00  2.39030241E+00  7.44397269E+00
  2    2    1      O    8   --   1.12444309E+02  9.35787090E+00  2.39030241E+00  7.44397269E+00
  3    3    2      O    8   --   1.05159252E+02  9.33093993E+00  6.21970110E-01  7.44178270E+00
  4    4    2      O    8   --   1.05159252E+02  9.33093993E+00  6.21970110E-01  7.44178270E+00
  5    5    3      O    8   --   9.36981433E+01  9.14114276E+00 -4.78548102E+00  7.21703308E+00
  6    6    3      O    8   --   9.36981433E+01  9.14114276E+00 -4.78548102E+00  7.21703308E+00
  7    7    4      O    8   --   9.41734915E+01  9.21022938E+00 -2.18467706E+00  7.21576608E+00
  8    8    4      O    8   --   9.41734915E+01  9.21022938E+00 -2.18467706E+00  7.21576608E+00
  9    9    5      O    8   --   9.45035373E+01  9.23587297E+00  1.25577120E+00  7.22459921E+00
  10   10   5      O    8   --   9.45035373E+01  9.23587297E+00  1.25577120E+00  7.22459921E+00
  11   11   6      O    8   --   9.56151083E+01  9.15318514E+00  6.32977072E-01  7.22443982E+00
  12   12   6      O    8   --   9.56151083E+01  9.15318514E+00  6.32977072E-01  7.22443982E+00
  13   13   7      O    8   --   9.93865582E+01  9.16561651E+00 -2.38672025E+00  7.19824331E+00
  14   14   8      O    8   --   1.25919806E+02  9.15851512E+00  3.17656323E-01  7.18634245E+00
  15   15   9      O    8   --   1.28959859E+02  9.21719685E+00  1.24770062E+00  7.18441245E+00
  16   16   10     O    8   --   9.88077978E+01  9.13011168E+00 -7.86844821E-01  7.20186751E+00
  17   17   8      O    8   --   1.25919806E+02  9.15851512E+00  3.17656322E-01  7.18634245E+00
  18   18   7      O    8   --   9.93865582E+01  9.16561651E+00 -2.38672025E+00  7.19824331E+00
  19   19   10     O    8   --   9.88077978E+01  9.13011168E+00 -7.86844821E-01  7.20186751E+00
  20   20   9      O    8   --   1.28959859E+02  9.21719685E+00  1.24770062E+00  7.18441245E+00
  21   21   11     O    8   --   1.16640421E+02  9.22812490E+00 -8.38560810E-01  7.20069885E+00
  22   22   11     O    8   --   1.16640421E+02  9.22812490E+00 -8.38560810E-01  7.20069885E+00
  23   23   12     O    8   --   1.22900985E+02  9.17097579E+00 -8.57979639E-01  7.18658570E+00
  24   24   12     O    8   --   1.22900985E+02  9.17097579E+00 -8.57979639E-01  7.18658570E+00
  25   25   13     O    8   --   1.25443873E+02  9.14480457E+00  1.29616894E-02  7.18523460E+00
  26   26   13     O    8   --   1.25443873E+02  9.14480457E+00  1.29616896E-02  7.18523460E+00
  27   27   14     O    8   --   1.22034323E+02  9.16920656E+00  8.45833760E-01  7.19811371E+00
  28   28   14     O    8   --   1.22034323E+02  9.16920656E+00  8.45833760E-01  7.19811371E+00
  29   29   15     O    8   --   1.05172183E+02  9.35174622E+00 -1.37052568E+01  7.41874195E+00
  30   30   16     O    8   --   1.05398347E+02  9.44675177E+00 -1.16552166E+01  7.42458385E+00
  31   31   16     O    8   --   1.05398347E+02  9.44675177E+00 -1.16552166E+01  7.42458385E+00
  32   32   15     O    8   --   1.05172183E+02  9.35174622E+00 -1.37052568E+01  7.41874195E+00
  33   33   17     Se   34  --   1.22564992E+02  3.03857385E+01 -3.11693489E-02  4.02976781E+00
  34   34   17     Se   34  --   1.22564992E+02  3.03857385E+01 -3.11693494E-02  4.02976781E+00
  35   35   18     Se   34  --   1.24319406E+02  3.06165693E+01 -6.18779636E-02  4.02902238E+00
  36   36   18     Se   34  --   1.24319406E+02  3.06165693E+01 -6.18779642E-02  4.02902238E+00
  37   37   19     Se   34  --   1.08569558E+02  3.08504988E+01 -2.23813631E+00  4.03740608E+00
  38   38   19     Se   34  --   1.08569558E+02  3.08504988E+01 -2.23813631E+00  4.03740608E+00
  39   39   20     Se   34  --   1.12104488E+02  3.61000224E+01  4.19662672E+00  4.03510552E+00
  40   40   20     Se   34  --   1.12104488E+02  3.61000224E+01  4.19662672E+00  4.03510552E+00
  41   41   21     Ba   56  --   1.67795104E+02  5.33304495E+01  5.10578125E-01  8.39800191E+00
  42   42   22     Ba   56  --   1.59540823E+02  5.24702294E+01 -1.51413103E-01  8.41136376E+00
  43   43   23     Ba   56  --   1.60829399E+02  5.52338912E+01 -1.29709201E+00  8.40700922E+00
  44   44   24     Ba   56  --   1.67973440E+02  5.19716377E+01  8.19998709E-01  8.39371850E+00
  45   45   25     Ba   56  --   1.64322740E+02  5.04741709E+01 -2.74609698E-01  8.35597225E+00
  46   46   25     Ba   56  --   1.64322740E+02  5.04741709E+01 -2.74609698E-01  8.35597225E+00
  47   47   22     Ba   56  --   1.59540823E+02  5.24702294E+01 -1.51413103E-01  8.41136376E+00
  48   48   21     Ba   56  --   1.67795104E+02  5.33304495E+01  5.10578125E-01  8.39800191E+00
  49   49   24     Ba   56  --   1.67973440E+02  5.19716377E+01  8.19998708E-01  8.39371850E+00
  50   50   23     Ba   56  --   1.60829399E+02  5.52338912E+01 -1.29709201E+00  8.40700922E+00
  51   51   26     Eu   63  --   1.01238265E+02  6.18561458E+01  1.41232657E+01  1.48657484E+01
  52   52   27     Eu   63  --   9.88240339E+01  6.45197953E+01  1.43355483E+01  1.48843097E+01
  53   53   27     Eu   63  --   9.88240339E+01  6.45197953E+01  1.43355483E+01  1.48843097E+01
  54   54   26     Eu   63  --   1.01238265E+02  6.18561458E+01  1.41232657E+01  1.48657484E+01
  55    --   --    ??   --  --   1.08281507E+00  1.29253919E-04 -2.52173814E-02  1.29403084E-04
  56    --   --    ??   --  --   1.08281507E+00  1.29253919E-04 -2.52173814E-02  1.29403084E-04
  57    --   --    ??   --  --   3.21301360E-01  3.08483349E-05 -3.09380315E-02  3.08765479E-05
  58    --   --    ??   --  --   3.21301360E-01  3.08483349E-05 -3.09380314E-02  3.08765478E-05
------------------------------------------------------------------------------------------------
  Sum                            6.47148872E+03  1.33084320E+03 -3.63005563E-11  4.08000008E+02
```

critic2 took 5.6 s, reading the grids included, with 16 threads (AMD EPYC).

Then they were found with those settings in the hybrid HSE06, with no U.

```
       N       E                     dE             d eps       ncg     rms          rms(c)
DAV:   1    -0.500461904622E+03   -0.50046E+03   -0.14275E+01  1424   0.171E+01    0.413E+01
DAV:   2    -0.500665730080E+03   -0.20383E+00   -0.16193E+00  1856   0.630E+00    0.414E+01
DAV:   3    -0.500671343401E+03   -0.56133E-02   -0.18226E-01  1808   0.251E+00    0.296E+01
DAV:   4    -0.500673653191E+03   -0.23098E-02   -0.48897E-02  1712   0.110E+00    0.227E+01
DAV:   5    -0.500673472168E+03    0.18102E-03   -0.16021E-02  1280   0.434E-01    0.168E+01
DAV:   6    -0.500673917466E+03   -0.44530E-03   -0.91803E-03   928   0.323E-01    0.125E+01
DAV:   7    -0.500674687719E+03   -0.77025E-03   -0.60794E-03   928   0.294E-01    0.930E+00
DAV:   8    -0.500675424039E+03   -0.73632E-03   -0.36623E-03   784   0.281E-01    0.696E+00
DAV:   9    -0.500676070175E+03   -0.64614E-03   -0.23534E-03   688   0.257E-01    0.520E+00
DAV:  10    -0.500676715014E+03   -0.64484E-03   -0.21906E-03   704   0.233E-01    0.389E+00
DAV:  11    -0.500677262860E+03   -0.54785E-03   -0.12582E-03   672   0.219E-01    0.291E+00
DAV:  12    -0.500677747189E+03   -0.48433E-03   -0.82885E-04   656   0.193E-01    0.217E+00
DAV:  13    -0.500678196578E+03   -0.44939E-03   -0.66695E-04   656   0.177E-01    0.163E+00
DAV:  14    -0.500678624187E+03   -0.42761E-03   -0.66876E-04   624   0.164E-01
   1 F= -.50067862E+03 E0= -.50067862E+03  d E =-.364470E-14  mag=     0.0000
```

```
* Integrated atomic properties
# Integrable properties 1 to 4
# Id   cp   ncp   Name  Z   mult     Volume            Pop             Lap          electrons
  1    1    1      O    8   --   1.12691468E+02  9.36268476E+00  2.21833960E+00  7.44822585E+00
  2    2    1      O    8   --   1.12691473E+02  9.36268475E+00  2.21831077E+00  7.44822607E+00
  3    3    2      O    8   --   1.05434827E+02  9.33746388E+00  7.44315802E-01  7.44774672E+00
  4    4    2      O    8   --   1.05434836E+02  9.33746411E+00  7.44286251E-01  7.44774706E+00
  5    5    3      O    8   --   9.39889871E+01  9.15541025E+00 -4.73272691E+00  7.23097989E+00
  6    6    3      O    8   --   9.39890003E+01  9.15541082E+00 -4.73286840E+00  7.23098114E+00
  7    7    4      O    8   --   9.44557618E+01  9.22430732E+00 -2.16377726E+00  7.22955793E+00
  8    8    4      O    8   --   9.44557612E+01  9.22430682E+00 -2.16366152E+00  7.22955747E+00
  9    9    5      O    8   --   9.48607935E+01  9.25119172E+00  1.23849814E+00  7.23956135E+00
  10   10   5      O    8   --   9.48607913E+01  9.25119164E+00  1.23848833E+00  7.23956135E+00
  11   11   6      O    8   --   9.59488807E+01  9.16826633E+00  4.53128473E-01  7.23914043E+00
  12   12   6      O    8   --   9.59488884E+01  9.16826654E+00  4.53112445E-01  7.23914065E+00
  13   13   7      O    8   --   9.98524645E+01  9.18348365E+00 -3.16066487E+00  7.21584560E+00
  14   14   8      O    8   --   1.26578605E+02  9.17664084E+00  3.92765565E-01  7.20440465E+00
  15   15   9      O    8   --   1.29607762E+02  9.23591562E+00  1.28208057E+00  7.20309911E+00
  16   16   10     O    8   --   9.92696072E+01  9.14793661E+00 -6.78768747E-01  7.21939114E+00
  17   17   8      O    8   --   1.26578628E+02  9.17664088E+00  3.92753575E-01  7.20440473E+00
  18   18   7      O    8   --   9.98524612E+01  9.18348368E+00 -3.16067846E+00  7.21584567E+00
  19   19   10     O    8   --   9.92696094E+01  9.14793669E+00 -6.78780036E-01  7.21939129E+00
  20   20   9      O    8   --   1.29607763E+02  9.23591601E+00  1.28210387E+00  7.20309911E+00
  21   21   11     O    8   --   1.17145215E+02  9.24556388E+00 -1.04325816E+00  7.21802079E+00
  22   22   11     O    8   --   1.17145213E+02  9.24556366E+00 -1.04325233E+00  7.21802053E+00
  23   23   12     O    8   --   1.23666431E+02  9.18907821E+00 -8.61233262E-01  7.20464505E+00
  24   24   12     O    8   --   1.23666425E+02  9.18907810E+00 -8.61232265E-01  7.20464486E+00
  25   25   13     O    8   --   1.26205028E+02  9.16267424E+00  7.66718924E-02  7.20307493E+00
  26   26   13     O    8   --   1.26205023E+02  9.16267437E+00  7.66645369E-02  7.20307511E+00
  27   27   14     O    8   --   1.22650431E+02  9.18692519E+00  7.15738236E-01  7.21573903E+00
  28   28   14     O    8   --   1.22650422E+02  9.18692479E+00  7.15731344E-01  7.21573886E+00
  29   29   15     O    8   --   1.05299273E+02  9.35350011E+00 -1.36361565E+01  7.42026687E+00
  30   30   16     O    8   --   1.05535303E+02  9.44829165E+00 -1.14846988E+01  7.42593987E+00
  31   31   16     O    8   --   1.05535305E+02  9.44829173E+00 -1.14847227E+01  7.42594035E+00
  32   32   15     O    8   --   1.05299251E+02  9.35349963E+00 -1.36363116E+01  7.42026716E+00
  33   33   17     Se   34  --   1.21890153E+02  3.03486853E+01 -1.70460219E-01  3.99363153E+00
  34   34   17     Se   34  --   1.21890132E+02  3.03486862E+01 -1.70467249E-01  3.99363169E+00
  35   35   18     Se   34  --   1.23652722E+02  3.05798760E+01  7.06175097E-02  3.99316315E+00
  36   36   18     Se   34  --   1.23652721E+02  3.05798740E+01  7.06301236E-02  3.99316294E+00
  37   37   19     Se   34  --   1.07524399E+02  3.08140384E+01 -2.17279711E+00  4.00161083E+00
  38   38   19     Se   34  --   1.07524401E+02  3.08140419E+01 -2.17282648E+00  4.00161123E+00
  39   39   20     Se   34  --   1.11044923E+02  3.60640776E+01  4.79600173E+00  3.99986125E+00
  40   40   20     Se   34  --   1.11044922E+02  3.60640756E+01  4.79600590E+00  3.99986097E+00
  41   41   21     Ba   56  --   1.66956981E+02  5.33122556E+01  5.46057162E-01  8.37998951E+00
  42   42   22     Ba   56  --   1.58801850E+02  5.24509134E+01 -1.05740380E-01  8.39212304E+00
  43   43   23     Ba   56  --   1.60091441E+02  5.52142462E+01 -1.08159033E+00  8.38745764E+00
  44   44   24     Ba   56  --   1.67139973E+02  5.19534090E+01  8.14432467E-01  8.37569486E+00
  45   45   25     Ba   56  --   1.63489241E+02  5.04593467E+01 -3.35987755E-01  8.34183555E+00
  46   46   25     Ba   56  --   1.63489246E+02  5.04593467E+01 -3.35988983E-01  8.34183554E+00
  47   47   22     Ba   56  --   1.58801854E+02  5.24509133E+01 -1.05741569E-01  8.39212292E+00
  48   48   21     Ba   56  --   1.66956974E+02  5.33122557E+01  5.46059998E-01  8.37998940E+00
  49   49   24     Ba   56  --   1.67139975E+02  5.19534089E+01  8.14430863E-01  8.37569485E+00
  50   50   23     Ba   56  --   1.60091444E+02  5.52142462E+01 -1.08160227E+00  8.38745769E+00
  51   51   26     Eu   63  --   1.01392264E+02  6.18651600E+01  1.39460347E+01  1.48740944E+01
  52   52   27     Eu   63  --   9.89868809E+01  6.45301894E+01  1.44567802E+01  1.48947294E+01
  53   53   27     Eu   63  --   9.89869372E+01  6.45301638E+01  1.44568656E+01  1.48947309E+01
  54   54   26     Eu   63  --   1.01392268E+02  6.18649698E+01  1.39457508E+01  1.48740990E+01
  55    --   --    ??   --  --   1.20142133E+00  1.22463827E-04 -1.04055015E-01  1.34967167E-04
  56    --   --    ??   --  --   1.20142201E+00  1.22463795E-04 -1.04055292E-01  1.34967112E-04
  57    --   --    ??   --  --   3.81241491E-01  3.03913114E-05 -1.92757957E-02  3.43971072E-05
  58    --   --    ??   --  --   3.81241555E-01  3.03912850E-05 -1.92762224E-02  3.43971118E-05
------------------------------------------------------------------------------------------------
  Sum                            6.47148872E+03  1.33084315E+03 -2.70904202E-11  4.08000008E+02
```

The error bar is the root of the sum of the squares of the two changes in each element's mean. It covers the settings and the choice between these two functionals, and not the choice of how to divide space.

| Element | First run (e) | Lighter settings (e) | HSE06 (e) | ± |
| --- | --- | --- | --- | --- |
| Ba | +1.607 | +1.607 | +1.625 | 0.018 |
| Eu | +2.104 | +2.125 | +2.116 | 0.023 |
| Se | +1.970 | +1.967 | +2.003 | 0.036 |
| O | -1.258 | -1.260 | -1.273 | 0.013 |

Hirshfeld's rule divides space otherwise. It shares the density at each point among the atoms in proportion to their free, neutral densities, and usually gives smaller charges. Here it was applied to the smooth valence density of the first run.

```
* Integrated atomic properties
# Integrable properties 1 to 4
# Id   cp   ncp   Name  Z   mult     Volume            Pop             Lap          electrons
  1    1    1      O    8   --   6.16675632E+01  8.53498221E+00 -2.60002636E+00  6.46972199E+00
  2    2    1      O    8   --   6.16675632E+01  8.53498204E+00 -2.60002721E+00  6.46972126E+00
  3    3    2      O    8   --   5.97924165E+01  8.45990003E+00 -2.64461623E+00  6.46091689E+00
  4    4    2      O    8   --   5.97924165E+01  8.45990109E+00 -2.64461771E+00  6.46091457E+00
  5    5    3      O    8   --   5.69961985E+01  8.27966488E+00 -2.56517297E+00  6.26163304E+00
  6    6    3      O    8   --   5.69961985E+01  8.27966712E+00 -2.56517473E+00  6.26163207E+00
  7    7    4      O    8   --   5.72544548E+01  8.28255890E+00 -2.55274600E+00  6.26571420E+00
  8    8    4      O    8   --   5.72544548E+01  8.28255809E+00 -2.55274389E+00  6.26571623E+00
  9    9    5      O    8   --   5.73901889E+01  8.28713764E+00 -2.60701716E+00  6.25109217E+00
  10   10   5      O    8   --   5.73901889E+01  8.28713765E+00 -2.60701712E+00  6.25109127E+00
  11   11   6      O    8   --   5.75521551E+01  8.34857517E+00 -2.59347438E+00  6.25768966E+00
  12   12   6      O    8   --   5.75521551E+01  8.34857494E+00 -2.59347308E+00  6.25769027E+00
  13   13   7      O    8   --   6.19628056E+01  8.27627686E+00 -2.36765396E+00  6.28710861E+00
  14   14   8      O    8   --   6.90991468E+01  8.31037331E+00 -2.28361636E+00  6.29428408E+00
  15   15   9      O    8   --   7.02533513E+01  8.41075970E+00 -2.28034024E+00  6.29818310E+00
  16   16   10     O    8   --   6.14716102E+01  8.30095105E+00 -2.39286627E+00  6.28271924E+00
  17   17   8      O    8   --   6.90991468E+01  8.31037578E+00 -2.28361747E+00  6.29428384E+00
  18   18   7      O    8   --   6.19628056E+01  8.27627824E+00 -2.36765459E+00  6.28710823E+00
  19   19   10     O    8   --   6.14716102E+01  8.30095011E+00 -2.39286683E+00  6.28271972E+00
  20   20   9      O    8   --   7.02533513E+01  8.41075832E+00 -2.28033752E+00  6.29818336E+00
  21   21   11     O    8   --   6.60481259E+01  8.29198390E+00 -2.35291632E+00  6.29259972E+00
  22   22   11     O    8   --   6.60481259E+01  8.29198371E+00 -2.35291311E+00  6.29259948E+00
  23   23   12     O    8   --   6.82160799E+01  8.29804211E+00 -2.30181578E+00  6.28510794E+00
  24   24   12     O    8   --   6.82160799E+01  8.29804113E+00 -2.30180926E+00  6.28510609E+00
  25   25   13     O    8   --   6.91327107E+01  8.28260461E+00 -2.29605913E+00  6.28949203E+00
  26   26   13     O    8   --   6.91327107E+01  8.28260162E+00 -2.29604778E+00  6.28948701E+00
  27   27   14     O    8   --   6.77987876E+01  8.31435091E+00 -2.32133333E+00  6.29576761E+00
  28   28   14     O    8   --   6.77987876E+01  8.31434667E+00 -2.32132764E+00  6.29576704E+00
  29   29   15     O    8   --   5.97057029E+01  8.43966429E+00 -2.57947851E+00  6.46828409E+00
  30   30   16     O    8   --   5.99845713E+01  8.42444537E+00 -2.59054626E+00  6.46587323E+00
  31   31   16     O    8   --   5.99845713E+01  8.42444774E+00 -2.59054809E+00  6.46586997E+00
  32   32   15     O    8   --   5.97057029E+01  8.43966526E+00 -2.57947971E+00  6.46828130E+00
  33   33   17     Se   34  --   1.54574548E+02  3.56717947E+01  2.77818765E+00  5.50136893E+00
  34   34   17     Se   34  --   1.54574548E+02  3.56717919E+01  2.77819892E+00  5.50136542E+00
  35   35   18     Se   34  --   1.56313304E+02  3.98726762E+01  2.75974449E+00  5.49804013E+00
  36   36   18     Se   34  --   1.56313304E+02  3.98726725E+01  2.75975357E+00  5.49803818E+00
  37   37   19     Se   34  --   1.47869385E+02  3.50221708E+01  2.76068165E+00  5.50284424E+00
  38   38   19     Se   34  --   1.47869385E+02  3.50221715E+01  2.76068539E+00  5.50284404E+00
  39   39   20     Se   34  --   1.49855640E+02  3.20104155E+01  2.75218559E+00  5.49875269E+00
  40   40   20     Se   34  --   1.49855640E+02  3.20104144E+01  2.75218782E+00  5.49875192E+00
  41   41   21     Ba   56  --   2.67855353E+02  5.30386823E+01  4.05572305E+00  9.59711648E+00
  42   42   22     Ba   56  --   2.23898100E+02  5.36875407E+01  4.11486111E+00  9.61419962E+00
  43   43   23     Ba   56  --   2.25798883E+02  5.49311204E+01  4.08314945E+00  9.60067069E+00
  44   44   24     Ba   56  --   2.68435175E+02  5.37661732E+01  4.07936589E+00  9.59610723E+00
  45   45   25     Ba   56  --   2.87620615E+02  5.37277498E+01  4.42831477E+00  9.65390321E+00
  46   46   25     Ba   56  --   2.87620615E+02  5.37277491E+01  4.42831321E+00  9.65390234E+00
  47   47   22     Ba   56  --   2.23898100E+02  5.36875411E+01  4.11486250E+00  9.61419974E+00
  48   48   21     Ba   56  --   2.67855353E+02  5.30386821E+01  4.05572191E+00  9.59711728E+00
  49   49   24     Ba   56  --   2.68435175E+02  5.37661729E+01  4.07936598E+00  9.59610714E+00
  50   50   23     Ba   56  --   2.25798883E+02  5.49311209E+01  4.08315055E+00  9.60067060E+00
  51   51   26     Eu   63  --   1.77374461E+02  6.52336378E+01  3.78303911E+00  1.63482927E+01
  52   52   27     Eu   63  --   1.71823026E+02  6.28146763E+01  3.73440127E+00  1.63625294E+01
  53   53   27     Eu   63  --   1.71823026E+02  6.28146754E+01  3.73440233E+00  1.63625314E+01
  54   54   26     Eu   63  --   1.77374461E+02  6.52336383E+01  3.78303879E+00  1.63482911E+01
------------------------------------------------------------------------------------------------
  Sum                            6.47148872E+03  1.34663781E+03  1.24932065E-10  4.08000004E+02
```

critic2 took 20.7 s, reading the grids included, with 16 threads (Intel(R) Xeon(R) Processor).

| Element | Valence | Mean N | Hirshfeld charge (e) | Bader charge (e) |
| --- | --- | --- | --- | --- |
| Ba | 10 | 9.612 | +0.388 | +1.607 |
| Eu | 17 | 16.355 | +0.645 | +2.104 |
| Se | 6 | 5.500 | +0.500 | +1.970 |
| O | 6 | 6.327 | -0.327 | -1.258 |

The nominal charges are oxidation states that were assumed with the composition, and not calculated, so they need not be this structure's. Against them the mean Bader charges are Ba +1.61 for +2 (80%), Eu +2.10 for +3 (70%), Se +1.97 for +4 (49%) and O -1.26 for -2 (63%).

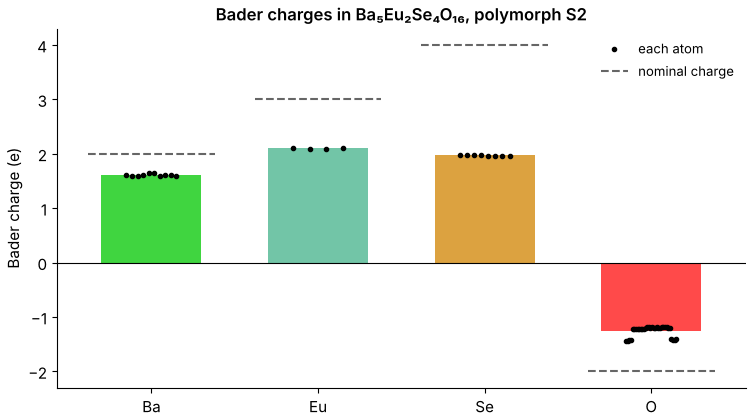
The Bader charge of each atom (dots) and each element's mean (bars), with the assumed nominal charges (dashed).

Neighbours are pairs with no third atom in the sphere that they span, and within 1.2 times either atom's nearest distance, with each distance scaled by the two covalent radii. A contact with under a fifth of the density of the densest one between the same elements is left out, as is one whose line dips twice. Along each pair's straight line the density of all electrons was interpolated, and its least value found. That lies close to the bond critical point of an unbent bond. It is low where closed shells touch, and higher where electrons are shared. Its place divides the distance into two radii.

| Pair | Distance (Å) | In the cell | Least density (e/Å³) | First radius (Å) | Second radius (Å) |
| --- | --- | --- | --- | --- | --- |
| Se3–O9 | 1.687 | 2 | 1.477 | 0.81 | 0.88 |
| Se4–O8 | 1.688 | 2 | 1.475 | 0.81 | 0.88 |
| Se2–O12 | 1.699 | 2 | 1.450 | 0.82 | 0.88 |
| Se1–O13 | 1.700 | 2 | 1.445 | 0.82 | 0.88 |
| Se1–O10 | 1.706 | 2 | 1.423 | 0.82 | 0.89 |
| Se2–O7 | 1.706 | 2 | 1.423 | 0.82 | 0.89 |
| Se3–O14 | 1.708 | 2 | 1.420 | 0.82 | 0.89 |
| Se4–O11 | 1.709 | 2 | 1.418 | 0.82 | 0.89 |
| Se4–O4 | 1.723 | 2 | 1.366 | 0.83 | 0.90 |
| Se3–O3 | 1.727 | 2 | 1.357 | 0.83 | 0.90 |
| Se1–O5 | 1.734 | 2 | 1.330 | 0.83 | 0.90 |
| Se2–O6 | 1.734 | 2 | 1.331 | 0.83 | 0.90 |
| Eu2–O15 | 2.244 | 2 | 0.527 | 1.19 | 1.05 |
| Eu2–O16 | 2.257 | 2 | 0.512 | 1.20 | 1.06 |
| Eu1–O15 | 2.265 | 2 | 0.501 | 1.20 | 1.06 |
| Eu1–O16 | 2.273 | 2 | 0.493 | 1.20 | 1.07 |
| Eu2–O2 | 2.284 | 2 | 0.481 | 1.21 | 1.07 |
| Eu1–O1 | 2.299 | 2 | 0.465 | 1.22 | 1.08 |
| Eu2–O2 | 2.318 | 2 | 0.447 | 1.23 | 1.09 |
| Eu1–O1 | 2.328 | 2 | 0.437 | 1.23 | 1.09 |
| Eu2–O6 | 2.374 | 2 | 0.345 | 1.28 | 1.09 |
| Eu1–O4 | 2.385 | 2 | 0.350 | 1.29 | 1.10 |
| Eu2–O5 | 2.386 | 2 | 0.331 | 1.29 | 1.10 |
| Eu1–O3 | 2.389 | 2 | 0.341 | 1.29 | 1.10 |
| Ba5–O7 | 2.676 | 2 | 0.222 | 1.45 | 1.23 |
| Ba5–O10 | 2.677 | 2 | 0.223 | 1.45 | 1.23 |
| Ba3–O4 | 2.696 | 2 | 0.212 | 1.46 | 1.24 |
| Ba2–O15 | 2.701 | 2 | 0.228 | 1.46 | 1.24 |
| Ba1–O9 | 2.706 | 2 | 0.210 | 1.46 | 1.24 |
| Ba1–O8 | 2.724 | 2 | 0.204 | 1.47 | 1.25 |
| Ba4–O15 | 2.724 | 2 | 0.215 | 1.47 | 1.25 |
| Ba4–O16 | 2.729 | 2 | 0.212 | 1.47 | 1.26 |
| Ba4–O9 | 2.734 | 2 | 0.201 | 1.48 | 1.26 |
| Ba4–O8 | 2.740 | 2 | 0.195 | 1.48 | 1.26 |
| Ba5–O11 | 2.748 | 2 | 0.197 | 1.48 | 1.26 |
| Ba1–O2 | 2.749 | 2 | 0.206 | 1.48 | 1.26 |
| Ba1–O1 | 2.765 | 2 | 0.199 | 1.49 | 1.27 |
| Ba5–O14 | 2.765 | 2 | 0.191 | 1.49 | 1.27 |
| Ba3–O1 | 2.779 | 2 | 0.196 | 1.50 | 1.28 |
| Ba2–O3 | 2.780 | 2 | 0.177 | 1.50 | 1.28 |
| Ba3–O2 | 2.780 | 2 | 0.195 | 1.50 | 1.28 |
| Ba2–O16 | 2.828 | 2 | 0.177 | 1.53 | 1.30 |
| Ba5–O7 | 2.837 | 2 | 0.162 | 1.53 | 1.31 |
| Ba2–O11 | 2.865 | 2 | 0.152 | 1.55 | 1.32 |
| Ba2–O12 | 2.880 | 2 | 0.150 | 1.56 | 1.32 |
| Ba5–O10 | 2.883 | 2 | 0.148 | 1.56 | 1.33 |
| Ba3–O14 | 2.886 | 2 | 0.148 | 1.56 | 1.33 |
| Ba3–O6 | 2.898 | 2 | 0.141 | 1.56 | 1.33 |
| Ba3–O3 | 2.901 | 2 | 0.142 | 1.57 | 1.33 |
| Ba4–O13 | 2.924 | 2 | 0.136 | 1.58 | 1.35 |
| Ba5–O13 | 2.947 | 2 | 0.129 | 1.59 | 1.36 |
| Ba4–O6 | 2.950 | 2 | 0.130 | 1.59 | 1.36 |
| Ba2–O4 | 2.959 | 2 | 0.125 | 1.60 | 1.36 |
| Ba3–O13 | 2.970 | 2 | 0.128 | 1.60 | 1.37 |
| Ba1–O12 | 2.992 | 2 | 0.118 | 1.62 | 1.38 |
| Ba2–O5 | 3.031 | 2 | 0.107 | 1.64 | 1.39 |
| Ba1–O5 | 3.042 | 2 | 0.108 | 1.64 | 1.40 |
| Ba5–O12 | 3.052 | 2 | 0.105 | 1.65 | 1.40 |
| Ba1–O16 | 3.092 | 2 | 0.109 | 1.64 | 1.45 |
| Ba2–O1 | 3.104 | 2 | 0.106 | 1.65 | 1.46 |
| Ba2–O2 | 3.114 | 2 | 0.104 | 1.65 | 1.46 |
| Ba1–O11 | 3.128 | 2 | 0.090 | 1.69 | 1.44 |
| Ba3–O5 | 3.135 | 2 | 0.092 | 1.69 | 1.44 |
| Ba4–O2 | 3.150 | 2 | 0.097 | 1.67 | 1.48 |
| Ba4–O14 | 3.237 | 2 | 0.072 | 1.72 | 1.52 |
| Ba4–O5 | 3.267 | 2 | 0.071 | 1.73 | 1.54 |
| Ba5–Se3 | 3.825 | 2 | 0.043 | 1.87 | 1.95 |

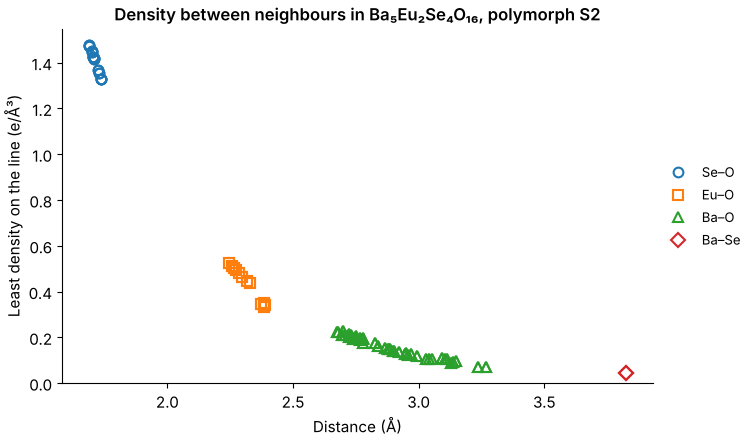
The least electron density on the straight line between each pair of neighbours, against their distance.

This is the density in e/Å³ along the densest contact of each pair of elements, against the share of the way from the first atom to the second.

| Share | Se–O, 1.69 Å | Eu–O, 2.24 Å | Ba–O, 2.70 Å | Ba–Se, 3.83 Å |
| --- | --- | --- | --- | --- |
| 0.15 | 78.1 | 51.1 | 25.9 | 5.44 |
| 0.20 | 33.8 | 14.4 | 7.21 | 1.95 |
| 0.25 | 13 | 5.66 | 2.81 | 0.987 |
| 0.30 | 5.24 | 3.23 | 1.62 | 0.457 |
| 0.35 | 2.61 | 1.99 | 0.999 | 0.199 |
| 0.40 | 1.75 | 1.2 | 0.6 | 0.0886 |
| 0.45 | 1.5 | 0.761 | 0.366 | 0.0493 |
| 0.50 | 1.49 | 0.561 | 0.253 | 0.0433 |
| 0.55 | 1.63 | 0.534 | 0.229 | 0.0596 |
| 0.60 | 1.92 | 0.652 | 0.285 | 0.104 |
| 0.65 | 2.37 | 0.942 | 0.432 | 0.196 |
| 0.70 | 3.05 | 1.48 | 0.736 | 0.374 |
| 0.75 | 3.97 | 2.4 | 1.34 | 0.694 |
| 0.80 | 5.1 | 3.86 | 2.47 | 1.24 |
| 0.85 | 6.9 | 5.88 | 4.38 | 3.03 |

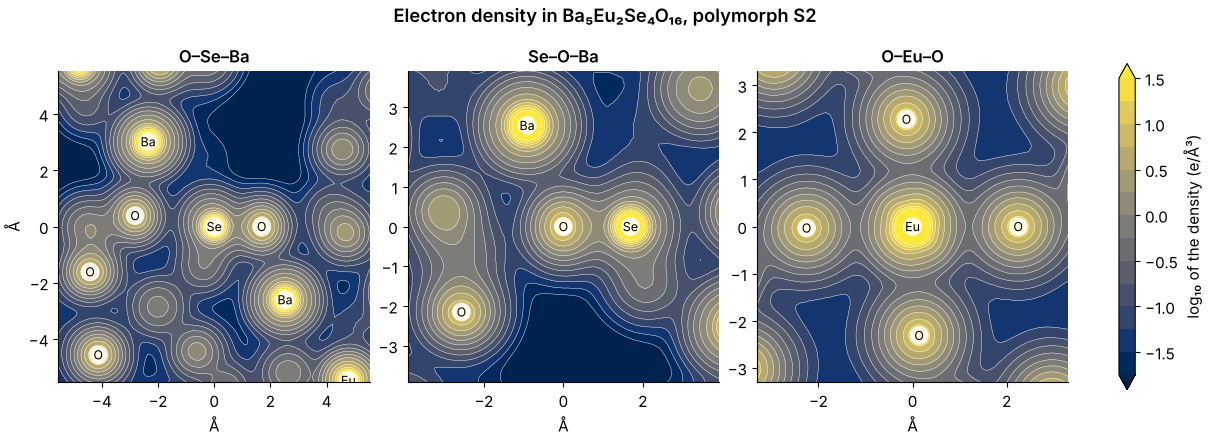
The density of all electrons in planes through O–Se–Ba, Se–O–Ba and O–Eu–O, with contours a quarter of a decade apart. Atoms within 0.35 Å of a plane are labelled.

The electron localisation function, ELF, is near 1 where electrons pair, 0.5 in a uniform gas, and near 0 between closed shells. It was found from the smooth valence orbitals, as the mean of the two spins', on a grid of 54×56×80 points, so it is only qualitative near a nucleus, and means nothing inside the cores. These are its values along the same lines.

| Share | Se–O | Eu–O | Ba–O | Ba–Se |
| --- | --- | --- | --- | --- |
| 0.25 | 0.61 | 0.78 | 0.88 | 0.90 |
| 0.30 | 0.67 | 0.77 | 0.90 | 0.82 |
| 0.35 | 0.71 | 0.71 | 0.86 | 0.55 |
| 0.40 | 0.74 | 0.55 | 0.72 | 0.13 |
| 0.45 | 0.75 | 0.32 | 0.40 | 0.02 |
| 0.50 | 0.76 | 0.18 | 0.14 | 0.02 |
| 0.55 | 0.77 | 0.21 | 0.12 | 0.12 |
| 0.60 | 0.78 | 0.41 | 0.27 | 0.57 |
| 0.65 | 0.77 | 0.66 | 0.55 | 0.89 |
| 0.70 | 0.74 | 0.82 | 0.75 | 0.96 |
| 0.75 | 0.67 | 0.84 | 0.82 | 0.98 |

| Pair | Mean ELF where the density is least |
| --- | --- |
| Se–O | 0.75 |
| Eu–O | 0.14 |
| Ba–O | 0.07 |
| Ba–Se | 0.02 |

Its maxima above 0.6 that lie over 0.45 Å from every nucleus mark bonding pairs, lone pairs, or the closed outer shell of an anion or a cation. One this close to a heavy atom can lie inside its core. In a void with almost no density the function is unreliable. Those over 0.5 Å beyond the nearest atom's covalent radius aren't listed. This is the highest beside each site.

| Nearest site | ELF | Fractional position | Distance (Å) | Next nearest | Its distance (Å) |
| --- | --- | --- | --- | --- | --- |
| Se1 | 0.98 | 0.630 0.375 0.888 | 0.88 | O10 | 2.21 |
| Se2 | 0.98 | 0.370 0.357 0.112 | 0.85 | O7 | 2.16 |
| Se3 | 0.98 | 0.148 0.375 0.888 | 0.92 | O14 | 2.23 |
| Se4 | 0.98 | 0.148 0.875 0.875 | 0.85 | O4 | 2.19 |
| Ba5 | 0.92 | 0.056 0.536 0.975 | 0.83 | O10 | 2.34 |
| Ba1 | 0.92 | 0.333 0.661 0.650 | 0.84 | O8 | 2.29 |
| Ba2 | 0.92 | 0.889 0.589 0.625 | 0.81 | O1 | 2.31 |
| Ba4 | 0.91 | 0.389 0.071 0.750 | 0.84 | O8 | 2.34 |
| Ba3 | 0.91 | 0.796 0.036 0.625 | 0.78 | O4 | 2.43 |
| O13 | 0.88 | 0.389 0.625 0.150 | 0.61 | Se1 | 1.94 |
| O8 | 0.88 | 0.630 0.375 0.188 | 0.60 | Se4 | 1.96 |
| O12 | 0.88 | 0.630 0.607 0.850 | 0.63 | Se2 | 2.04 |
| O9 | 0.88 | 0.389 0.357 0.838 | 0.58 | Se3 | 1.98 |
| O4 | 0.88 | 0.037 0.393 0.300 | 0.57 | Se4 | 2.01 |
| O11 | 0.88 | 0.852 0.125 0.125 | 0.61 | Se4 | 1.96 |
| O7 | 0.88 | 0.889 0.911 0.912 | 0.60 | Se2 | 2.01 |
| O14 | 0.88 | 0.852 0.625 0.112 | 0.64 | Se3 | 1.99 |
| O3 | 0.88 | 0.019 0.893 0.300 | 0.56 | Se3 | 1.98 |
| O10 | 0.88 | 0.889 0.411 0.900 | 0.55 | Se1 | 1.96 |
| O6 | 0.87 | 0.444 0.411 0.312 | 0.61 | Se2 | 2.00 |
| O5 | 0.87 | 0.426 0.911 0.312 | 0.57 | Se1 | 2.02 |
| O2 | 0.85 | 0.556 0.036 0.500 | 0.59 | Eu2 | 1.81 |
| O1 | 0.85 | 0.944 0.036 0.488 | 0.57 | Eu1 | 1.80 |
| O15 | 0.85 | 0.204 0.911 0.525 | 0.59 | Eu1 | 1.82 |
| O16 | 0.85 | 0.796 0.768 0.475 | 0.60 | Eu1 | 1.87 |
| Eu1 | 0.84 | 0.963 0.786 0.500 | 0.64 | O1 | 1.86 |
| Eu2 | 0.84 | 0.537 0.786 0.488 | 0.68 | O16 | 1.84 |

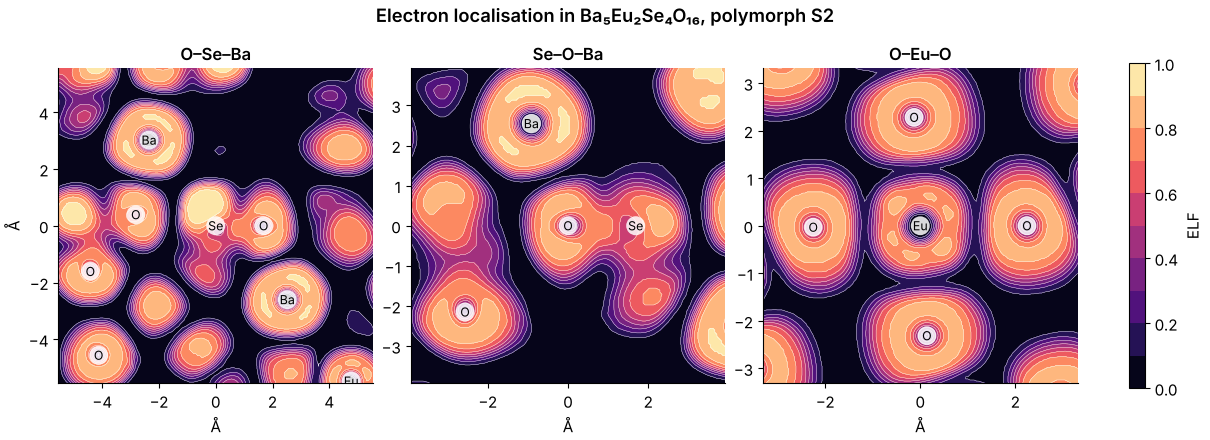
The electron localisation function of the valence electrons in planes through O–Se–Ba, Se–O–Ba and O–Eu–O. Atoms within 0.35 Å of a plane are labelled, and values inside their cores mean nothing. Any specks or ragged edges where the density is low are numerical noise.

VASP averages an electron's electrostatic energy in the smooth density over a small sphere round each nucleus. Between atoms of one element, a lower energy tends to bind the core electrons more tightly. It isn't a core level, which also feels exchange and correlation, and the true shape of the atom's own shells inside its sphere. So calculated core levels can split by more or less. These are VASP's values in eV, with the atoms in order of atomic number.

```
 average (electrostatic) potential at core
       1-117.8104       2-117.8104       3-118.0103       4-118.0103       5-120.0394
       6-120.0395       7-120.0686       8-120.0685       9-120.1915      10-120.1915
      11-120.1961      12-120.1961      13-119.9434      14-119.8349      15-119.8145
      16-119.9655      17-119.8349      18-119.9434      19-119.9655      20-119.8144
      21-119.8812      22-119.8812      23-119.8791      24-119.8791      25-119.8696
      26-119.8697      27-119.8728      28-119.8728      29-117.9021      30-117.8902
      31-117.8903      32-117.9022      33 -61.0935      34 -61.0934      35 -61.0869
      36 -61.0869      37 -61.0375      38 -61.0375      39 -61.0685      40 -61.0685
      41 -87.2880      42 -87.2537      43 -87.4070      44 -87.2633      45 -87.5202
      46 -87.5202      47 -87.2537      48 -87.2880      49 -87.2634      50 -87.4070
      51 -94.8100      52 -94.8485      53 -94.8485      54 -94.8100
```

| Site | Energy at the core (eV) | Below the element's mean (eV) | Madelung potential of the Bader charges (V) | Of the nominal charges (V) |
| --- | --- | --- | --- | --- |
| Ba1 | -87.288 | -0.06 | -14.67 | -20.48 |
| Ba2 | -87.254 | -0.09 | -15.28 | -22.31 |
| Ba3 | -87.407 | +0.06 | -15.04 | -21.85 |
| Ba4 | -87.263 | -0.08 | -14.75 | -20.55 |
| Ba5 | -87.520 | +0.17 | -12.10 | -13.53 |
| Eu1 | -94.810 | -0.02 | -23.24 | -36.21 |
| Eu2 | -94.849 | +0.02 | -22.89 | -36.15 |
| Se1 | -61.093 | +0.02 | -22.13 | -40.26 |
| Se2 | -61.087 | +0.02 | -22.16 | -40.28 |
| Se3 | -61.038 | -0.03 | -22.22 | -40.68 |
| Se4 | -61.069 | 0.00 | -22.26 | -40.71 |
| O1 | -117.810 | -1.64 | +12.43 | +14.00 |
| O2 | -118.010 | -1.44 | +12.89 | +14.48 |
| O3 | -120.039 | +0.59 | +12.62 | +21.07 |
| O4 | -120.069 | +0.62 | +12.69 | +21.24 |
| O5 | -120.192 | +0.74 | +12.87 | +21.26 |
| O6 | -120.196 | +0.75 | +12.93 | +21.39 |
| O7 | -119.943 | +0.50 | +14.48 | +26.84 |
| O8 | -119.835 | +0.39 | +13.58 | +25.57 |
| O9 | -119.814 | +0.37 | +13.73 | +26.13 |
| O10 | -119.966 | +0.52 | +14.48 | +26.73 |
| O11 | -119.881 | +0.43 | +14.00 | +25.88 |
| O12 | -119.879 | +0.43 | +13.71 | +25.65 |
| O13 | -119.870 | +0.42 | +13.89 | +26.03 |
| O14 | -119.873 | +0.42 | +14.05 | +26.16 |
| O15 | -117.902 | -1.55 | +12.51 | +14.26 |
| O16 | -117.890 | -1.56 | +12.55 | +14.30 |

The Madelung potentials are Ewald sums over point charges at the other nuclei. A higher one binds electrons more tightly, but it leaves out the atom's own charge and the shapes of its neighbours, so it need not follow small shifts. Their energy, E = ½ Σ qV, is -12.13 eV per atom with the Bader charges and -32.67 with the nominal ones.

## Thermal expansion and heat capacity of polymorph S2

The phonons here are calculated in the learned interatomic potential that was used for the structure search.

A harmonic crystal doesn't expand. A real one does because its frequencies change with strain, so that straining it can lower the phonons' free energy at the cost of some elastic energy. Two routes are taken. The first expands to first order about the static structure, which gives every direction. The second finds the least of the free energy over several volumes, which also gives the bulk modulus against temperature, but it keeps the static shape of the cell at each volume. Neither includes the change of frequency that the phonons' own amplitudes bring.

### Polymorph S2

The structure (P2_1, 54 atoms) was taken from DFT and relaxed again in the learned potential, since phonons need a structure at rest in the forces that are used. Its volume went from 17.759 to 17.707 Å³ per atom, a change of −0.3%, and the furthest that an atom moved within the cell was 0.037 Å. The conventional cell is then a = 8.868, b = 9.105 and c = 12.528 Å, with α = 90.0°, β = 109.0° and γ = 90.0°.

The force constants come from moving each of the 54 atoms of the primitive cell by ±0.02 Å along three axes, in a supercell of 2268 atoms whose shortest repeat is 36.6 Å. On a mesh of 8×8×6 wave vectors, which avoids Γ, the frequencies reach 25.64 THz and average 8.84 THz. The lowest is 0.21 THz, so none is imaginary.

The mesh's modes are spread as follows, per atom of the crystal. Each mode is divided among the elements by their shares of its kinetic energy.

| Frequency (THz) | All | O | Se | Ba | Eu |
| --- | --- | --- | --- | --- | --- |
| 0.00 to 0.85 | 0.0122 | 0.0019 | 0.0024 | 0.0056 | 0.0023 |
| 0.85 to 1.71 | 0.1469 | 0.0270 | 0.0221 | 0.0861 | 0.0116 |
| 1.71 to 2.56 | 0.3021 | 0.0471 | 0.0365 | 0.1941 | 0.0244 |
| 2.56 to 3.42 | 0.3051 | 0.0725 | 0.0682 | 0.1246 | 0.0398 |
| 3.42 to 4.27 | 0.2754 | 0.0995 | 0.0737 | 0.0641 | 0.0381 |
| 4.27 to 5.13 | 0.2637 | 0.1233 | 0.0543 | 0.0469 | 0.0392 |
| 5.13 to 5.98 | 0.2017 | 0.1250 | 0.0295 | 0.0160 | 0.0312 |
| 5.98 to 6.84 | 0.1853 | 0.1465 | 0.0112 | 0.0109 | 0.0166 |
| 6.84 to 7.69 | 0.1272 | 0.1029 | 0.0139 | 0.0029 | 0.0075 |
| 7.69 to 8.55 | 0.0620 | 0.0527 | 0.0053 | 0.0011 | 0.0030 |
| 8.55 to 9.40 | 0.0413 | 0.0355 | 0.0016 | 0.0009 | 0.0033 |
| 9.40 to 10.26 | 0.0318 | 0.0289 | 0.0010 | 0.0004 | 0.0015 |
| 10.26 to 11.11 | 0.0545 | 0.0495 | 0.0043 | 0.0002 | 0.0005 |
| 11.11 to 11.96 | 0.2225 | 0.2023 | 0.0185 | 0.0005 | 0.0012 |
| 11.96 to 12.82 | 0.1041 | 0.0973 | 0.0057 | 0.0002 | 0.0008 |
| 12.82 to 13.67 | 0.0701 | 0.0561 | 0.0137 | 0.0002 | 0.0002 |
| 13.67 to 14.53 | 0.0820 | 0.0673 | 0.0141 | 0.0003 | 0.0002 |
| 14.53 to 15.38 | 0.0095 | 0.0089 | 0.0003 | 0.0001 | 0.0003 |
| 15.38 to 16.24 | 0.0194 | 0.0187 | 0.0003 | 0.0001 | 0.0003 |
| 16.24 to 17.09 | 0.0229 | 0.0222 | 0.0003 | 0.0001 | 0.0002 |
| 17.09 to 17.95 | 0.0160 | 0.0156 | 0.0003 | 0.0000 | 0.0001 |
| 20.51 to 21.37 | 0.0017 | 0.0014 | 0.0003 | 0.0000 | 0.0000 |
| 21.37 to 22.22 | 0.0774 | 0.0643 | 0.0130 | 0.0000 | 0.0000 |
| 22.22 to 23.07 | 0.1197 | 0.0997 | 0.0198 | 0.0001 | 0.0001 |
| 23.07 to 23.93 | 0.0975 | 0.0806 | 0.0169 | 0.0001 | 0.0000 |
| 23.93 to 24.78 | 0.0161 | 0.0144 | 0.0017 | 0.0000 | 0.0000 |
| 24.78 to 25.64 | 0.1320 | 0.1165 | 0.0155 | 0.0001 | 0.0000 |

#### Heat capacity and entropy

With x = hν/kT, a mode adds k·x²eˣ/(eˣ − 1)² to the heat capacity, k[x/(eˣ − 1) − ln(1 − e⁻ˣ)] to the entropy, and hν/2 + kT ln(1 − e⁻ˣ) to the free energy. These are averaged over the mesh, and given per atom. The mean square frequency is 129.58 THz², which corresponds to a Debye temperature of (h/k)·√(5⟨ν²⟩/3) = 705 K.

| T (K) | Free energy (meV) | Energy (meV) | Entropy (k) | Cv (k) | Cv (J/(g K)) |
| --- | --- | --- | --- | --- | --- |
| 0 | 54.83 | 54.83 | 0.0000 | 0.0000 | 0.0000 |
| 30 | 54.73 | 55.09 | 0.1401 | 0.3293 | 0.0473 |
| 40 | 54.56 | 55.46 | 0.2628 | 0.5335 | 0.0767 |
| 50 | 54.27 | 56.01 | 0.4030 | 0.7271 | 0.1045 |
| 75 | 53.00 | 58.03 | 0.7775 | 1.1267 | 0.1619 |
| 100 | 50.93 | 60.79 | 1.1442 | 1.4231 | 0.2045 |
| 125 | 48.09 | 64.11 | 1.4873 | 1.6511 | 0.2372 |
| 150 | 44.54 | 67.87 | 1.8050 | 1.8331 | 0.2634 |
| 200 | 35.51 | 76.39 | 2.3722 | 2.1075 | 0.3028 |
| 250 | 24.20 | 85.92 | 2.8648 | 2.3040 | 0.3310 |
| 300 | 10.91 | 96.17 | 3.2983 | 2.4484 | 0.3518 |
| 350 | −4.15 | 106.97 | 3.6842 | 2.5561 | 0.3673 |
| 400 | −20.78 | 118.16 | 4.0311 | 2.6374 | 0.3789 |
| 450 | −38.84 | 129.67 | 4.3454 | 2.6996 | 0.3879 |
| 500 | −58.19 | 141.41 | 4.6325 | 2.7479 | 0.3948 |
| 600 | −100.36 | 165.40 | 5.1400 | 2.8163 | 0.4046 |
| 700 | −146.58 | 189.88 | 5.5777 | 2.8608 | 0.4110 |
| 800 | −196.33 | 214.67 | 5.9618 | 2.8913 | 0.4154 |
| 900 | −249.21 | 239.68 | 6.3037 | 2.9129 | 0.4185 |
| 1000 | −304.88 | 264.85 | 6.6114 | 2.9287 | 0.4208 |

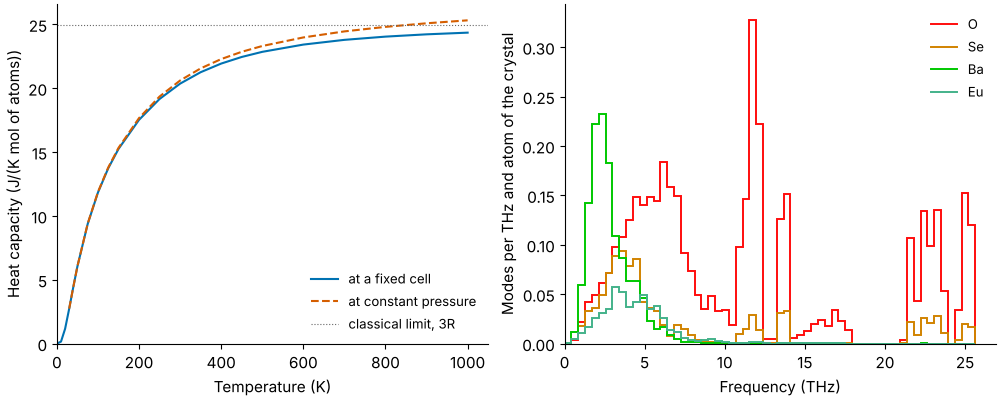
The lattice's heat capacity in S2 (left), and the density of the phonons from which it comes, divided among the elements by their shares of each mode's kinetic energy (right).

#### Stiffness

The cell was strained by ±0.6% in each of the six Voigt directions, with shears as engineering strains, and its atoms were relaxed each time. x, y and z are the Cartesian axes in which the conventional cell's unit vectors are a = (1.000, 0.000, 0.000), b = (0.000, 1.000, 0.000), c = (−0.326, 0.000, 0.945). Stresses are in GPa, and positive in tension.

| Strain | xx | yy | zz | yz | xz | xy | Energy (meV/atom) | Largest shift (Å) |
| --- | --- | --- | --- | --- | --- | --- | --- | --- |
| +xx | 0.615 | 0.240 | 0.123 | 0.000 | 0.027 | 0.000 | 0.206 | 0.021 |
| −xx | −0.650 | −0.247 | −0.130 | 0.000 | −0.027 | 0.000 | 0.214 | 0.020 |
| +yy | 0.242 | 0.617 | 0.081 | 0.000 | 0.012 | 0.000 | 0.206 | 0.020 |
| −yy | −0.245 | −0.644 | −0.081 | 0.000 | −0.010 | 0.000 | 0.212 | 0.021 |
| +zz | 0.122 | 0.081 | 0.362 | 0.000 | 0.034 | 0.000 | 0.121 | 0.024 |
| −zz | −0.130 | −0.083 | −0.368 | 0.000 | −0.034 | 0.000 | 0.121 | 0.026 |
| +yz | −0.002 | −0.002 | 0.000 | 0.105 | −0.001 | 0.033 | 0.036 | 0.017 |
| −yz | −0.002 | −0.002 | 0.000 | −0.105 | −0.001 | −0.033 | 0.036 | 0.017 |
| +xz | 0.027 | 0.009 | 0.033 | 0.000 | 0.135 | 0.000 | 0.045 | 0.015 |
| −xz | −0.028 | −0.013 | −0.035 | 0.000 | −0.136 | 0.000 | 0.045 | 0.015 |
| +xy | −0.001 | −0.001 | −0.001 | 0.033 | 0.000 | 0.229 | 0.077 | 0.008 |
| −xy | −0.001 | −0.001 | −0.001 | −0.033 | 0.000 | −0.229 | 0.077 | 0.008 |

Each column of the stiffness is the difference between two such stresses over 0.012. So C₁₁ = (0.615 − (−0.650))/0.012 = 105.4 GPa. Making the matrix symmetric and giving it the relaxed structure's symmetry changes no entry by more than 0.1 GPa.

| C (GPa) | xx | yy | zz | yz | xz | xy |
| --- | --- | --- | --- | --- | --- | --- |
| xx | 105.4 | 40.6 | 21.0 | 0.0 | 4.6 | 0.0 |
| yy | 40.6 | 105.1 | 13.5 | 0.0 | 1.9 | 0.0 |
| zz | 21.0 | 13.5 | 60.8 | 0.0 | 5.7 | 0.0 |
| yz | 0.0 | 0.0 | 0.0 | 17.5 | 0.0 | 5.5 |
| xz | 4.6 | 1.9 | 5.7 | 0.0 | 22.5 | 0.0 |
| xy | 0.0 | 0.0 | 0.0 | 5.5 | 0.0 | 38.2 |

Its least eigenvalue is 16.1 GPa, so it resists every strain. Its inverse is the compliance S, and one over the sum of S's upper left nine entries is the static bulk modulus under even pressure, 40.7 GPa.

#### Grüneisen parameters

The force constants were calculated again in each of the twelve strained cells. A mode with eigenvector e and angular frequency ω then has γᵢ = −⟨e|∂D/∂εᵢ|e⟩/(2ω²) = −∂ln ω/∂εᵢ, where D is the dynamical matrix, and its volume parameter is the mean of γ along x, y and z. The optical modes at Γ are these. Each tensor is given the relaxed structure's symmetry, since a supercell can have less. Modes within 0.005 THz share their mean. No separate long-range electric term is added to the phonons, so the splitting of longitudinal from transverse optical modes is missing at Γ and rough near it.

| Mode | THz | Mostly | γ xx | γ yy | γ zz | γ volume |
| --- | --- | --- | --- | --- | --- | --- |
| 4 | 1.01 | Ba 51% | 9.53 | 2.22 | 4.68 | 5.48 |
| 5 | 1.40 | Ba 56% | 2.11 | 2.15 | 1.00 | 1.76 |
| 6 | 1.44 | Ba 55% | 3.64 | 1.45 | 0.36 | 1.82 |
| 7 | 1.48 | Ba 56% | 3.40 | 0.49 | −0.26 | 1.21 |
| 8 | 1.49 | Ba 62% | 1.86 | 0.69 | 0.32 | 0.96 |
| 9 | 1.65 | Ba 62% | 2.27 | 1.27 | 0.41 | 1.32 |
| 10 | 1.74 | Ba 56% | 1.43 | 0.55 | −0.34 | 0.55 |
| 11 | 1.78 | Ba 75% | 2.69 | 1.48 | −0.59 | 1.19 |
| 12 | 1.89 | Ba 64% | 2.01 | 0.69 | 1.16 | 1.29 |
| 13 | 1.95 | Ba 76% | 1.93 | 2.10 | 1.64 | 1.89 |
| 14 | 2.01 | Ba 78% | 2.27 | 0.36 | −0.16 | 0.82 |
| 15 | 2.03 | Ba 78% | 1.55 | 1.20 | 0.34 | 1.03 |
| 16 | 2.14 | Ba 78% | 0.82 | 0.23 | −0.12 | 0.31 |
| 17 | 2.22 | Ba 68% | 1.75 | 1.37 | 1.01 | 1.38 |
| 18 | 2.22 | Ba 59% | 1.75 | 1.37 | 1.01 | 1.38 |
| 19 | 2.29 | Ba 69% | 1.65 | 1.87 | 0.53 | 1.35 |
| 20 | 2.33 | Ba 65% | 1.41 | 1.04 | 0.16 | 0.87 |
| 21 | 2.36 | Ba 62% | 2.51 | 1.95 | 1.11 | 1.86 |
| 22 | 2.41 | Ba 66% | 2.11 | 0.62 | 0.81 | 1.18 |
| 23 | 2.42 | Ba 63% | 1.29 | 0.79 | 0.15 | 0.74 |
| 24 | 2.45 | Ba 43% | 1.21 | 1.05 | 0.34 | 0.87 |
| 25 | 2.51 | O 29% | 2.67 | 1.43 | 1.02 | 1.71 |
| 26 | 2.56 | Ba 49% | 1.36 | 0.61 | 0.31 | 0.76 |
| 27 | 2.57 | Ba 72% | 1.47 | 0.49 | 0.47 | 0.81 |
| 28 | 2.66 | O 38% | 2.67 | −0.01 | 0.43 | 1.03 |
| 29 | 2.76 | Se 36% | 2.16 | 1.33 | 0.55 | 1.35 |
| 30 | 2.76 | Ba 77% | 2.16 | 1.33 | 0.55 | 1.35 |
| 31 | 2.83 | Ba 57% | 1.34 | 1.11 | 0.90 | 1.11 |
| 32 | 2.86 | Ba 33% | 1.80 | 1.38 | 0.73 | 1.30 |
| 33 | 2.96 | Ba 61% | 1.94 | 1.84 | 0.01 | 1.26 |
| 34 | 2.98 | Ba 39% | 2.25 | 1.41 | 1.46 | 1.71 |
| 35 | 3.02 | Se 34% | 0.98 | 1.11 | 0.07 | 0.72 |
| 36 | 3.06 | Ba 42% | 2.04 | 1.54 | 0.97 | 1.51 |
| 37 | 3.15 | Se 32% | 1.51 | 1.03 | 0.24 | 0.92 |
| 38 | 3.16 | Eu 43% | 1.31 | 1.61 | 0.87 | 1.26 |
| 39 | 3.24 | Ba 39% | 1.43 | 1.04 | 0.87 | 1.11 |
| 40 | 3.26 | Ba 44% | 1.75 | 1.17 | 0.17 | 1.03 |
| 41 | 3.31 | Ba 38% | 1.41 | 1.22 | 0.36 | 1.00 |
| 42 | 3.35 | Eu 55% | 1.06 | 0.34 | 0.75 | 0.72 |
| 43 | 3.42 | Eu 39% | 1.16 | 1.79 | 0.76 | 1.24 |
| 44 | 3.44 | Ba 44% | 1.95 | 0.88 | 0.22 | 1.01 |
| 45 | 3.49 | Ba 50% | 0.98 | 1.03 | 1.43 | 1.15 |
| 46 | 3.56 | Ba 29% | 1.57 | 1.44 | 0.80 | 1.27 |
| 47 | 3.64 | Ba 62% | 1.58 | 0.60 | −0.33 | 0.62 |
| 48 | 3.67 | Ba 42% | 1.57 | 1.51 | 1.62 | 1.57 |
| 49 | 3.79 | Se 39% | 2.85 | 1.54 | 0.83 | 1.74 |
| 50 | 3.83 | O 41% | 2.61 | 1.36 | 1.16 | 1.71 |
| 51 | 3.85 | O 35% | 2.18 | 1.48 | 1.26 | 1.64 |
| 52 | 3.95 | O 52% | 3.01 | 1.25 | 0.48 | 1.58 |
| 53 | 3.95 | O 64% | 3.01 | 1.25 | 0.48 | 1.58 |
| 54 | 4.04 | O 60% | 2.47 | 1.80 | 0.14 | 1.47 |
| 55 | 4.12 | O 65% | 2.24 | 0.60 | 0.00 | 0.95 |
| 56 | 4.28 | O 53% | 1.61 | 1.81 | 0.32 | 1.25 |
| 57 | 4.28 | O 53% | 1.61 | 1.81 | 0.32 | 1.25 |
| 58 | 4.34 | Se 48% | 1.38 | 2.93 | 0.38 | 1.57 |
| 59 | 4.38 | Se 45% | 1.54 | 2.57 | 0.27 | 1.46 |
| 60 | 4.43 | Se 42% | 1.02 | 2.45 | 0.70 | 1.39 |
| 61 | 4.50 | O 45% | 1.71 | 1.20 | 0.51 | 1.14 |
| 62 | 4.53 | O 47% | 1.47 | 2.04 | 1.05 | 1.52 |
| 63 | 4.55 | O 47% | 1.56 | 1.90 | 0.44 | 1.30 |
| 64 | 4.62 | O 49% | 1.77 | 0.84 | 0.80 | 1.14 |
| 65 | 4.68 | O 54% | 1.41 | 1.48 | 0.69 | 1.19 |
| 66 | 4.75 | O 71% | 1.63 | 0.85 | 0.62 | 1.04 |
| 67 | 4.83 | O 55% | 1.76 | 1.87 | 1.48 | 1.70 |
| 68 | 4.93 | O 51% | 1.75 | 2.01 | 1.10 | 1.62 |
| 69 | 5.03 | Eu 45% | 1.22 | 3.05 | 0.60 | 1.62 |
| 70 | 5.16 | O 44% | 1.40 | 0.75 | 1.06 | 1.07 |
| 71 | 5.16 | O 62% | 1.69 | 1.51 | 1.65 | 1.62 |
| 72 | 5.23 | O 82% | 1.92 | 1.79 | 0.73 | 1.48 |
| 73 | 5.36 | O 65% | 1.04 | 1.19 | 0.92 | 1.05 |
| 74 | 5.43 | O 49% | 1.78 | 0.89 | 0.86 | 1.18 |
| 75 | 5.53 | O 51% | 0.94 | 1.45 | 1.07 | 1.15 |
| 76 | 5.54 | O 60% | 0.94 | 1.45 | 1.07 | 1.15 |
| 77 | 5.68 | O 70% | 1.22 | 1.18 | 0.66 | 1.02 |
| 78 | 5.74 | O 70% | 1.14 | 1.54 | 1.68 | 1.45 |
| 79 | 5.87 | O 43% | 0.65 | 0.73 | 1.68 | 1.02 |
| 80 | 5.88 | Eu 48% | 0.24 | 2.12 | 0.89 | 1.09 |
| 81 | 6.00 | O 83% | 1.39 | 1.43 | 1.27 | 1.37 |
| 82 | 6.08 | O 73% | 1.26 | 1.96 | 0.99 | 1.40 |
| 83 | 6.10 | O 45% | 0.28 | 1.28 | 0.44 | 0.67 |
| 84 | 6.15 | O 83% | 2.05 | 2.17 | 1.20 | 1.81 |
| 85 | 6.23 | O 81% | 0.63 | 0.80 | 0.89 | 0.77 |
| 86 | 6.31 | O 67% | 1.46 | 1.43 | 0.63 | 1.17 |
| 87 | 6.41 | O 89% | 1.61 | 1.42 | 1.34 | 1.46 |
| 88 | 6.47 | O 81% | 0.43 | −0.29 | 0.75 | 0.30 |
| 89 | 6.59 | O 88% | 0.96 | 1.47 | 1.10 | 1.18 |
| 90 | 6.77 | O 86% | 1.86 | 0.02 | 0.45 | 0.78 |
| 91 | 6.79 | O 78% | 0.30 | −0.12 | 0.83 | 0.34 |
| 92 | 6.81 | O 85% | 0.53 | −0.26 | 0.96 | 0.41 |
| 93 | 7.06 | O 85% | 0.27 | 0.06 | 0.52 | 0.28 |
| 94 | 7.11 | O 77% | 0.75 | 0.12 | 0.67 | 0.52 |
| 95 | 7.21 | O 84% | 0.04 | 0.15 | 1.12 | 0.44 |
| 96 | 7.32 | O 83% | −0.08 | −0.41 | 0.25 | −0.08 |
| 97 | 7.34 | O 79% | 0.85 | 0.48 | 0.54 | 0.62 |
| 98 | 7.35 | O 95% | 1.30 | 0.72 | 0.30 | 0.77 |
| 99 | 7.45 | O 82% | 0.66 | 0.57 | 0.82 | 0.68 |
| 100 | 7.75 | O 85% | 0.57 | 0.14 | 0.35 | 0.35 |
| 101 | 7.79 | O 81% | 0.53 | 0.02 | 0.62 | 0.39 |
| 102 | 8.32 | O 91% | 0.16 | 0.04 | 0.23 | 0.14 |
| 103 | 8.94 | O 80% | −0.13 | 1.55 | −0.06 | 0.46 |
| 104 | 9.25 | O 81% | 1.32 | −0.52 | 0.25 | 0.35 |
| 105 | 10.02 | O 87% | 0.55 | 0.05 | −0.07 | 0.18 |
| 106 | 10.49 | O 98% | 0.90 | 0.67 | 0.07 | 0.54 |
| 107 | 10.71 | O 93% | 0.59 | 3.30 | 0.32 | 1.41 |
| 108 | 10.78 | O 91% | 0.51 | 2.17 | 0.31 | 1.00 |
| 109 | 10.79 | O 87% | 0.35 | 0.19 | 0.21 | 0.25 |
| 110 | 11.15 | O 88% | 0.75 | 0.60 | 0.60 | 0.65 |
| 111 | 11.31 | O 89% | 0.35 | 0.29 | 0.54 | 0.39 |
| 112 | 11.46 | O 93% | 0.43 | 2.64 | 0.23 | 1.10 |
| 113 | 11.53 | O 90% | 0.66 | 0.48 | 0.22 | 0.45 |
| 114 | 11.55 | O 89% | 0.19 | 0.23 | −0.07 | 0.12 |
| 115 | 11.62 | O 91% | 0.54 | 0.28 | 0.38 | 0.40 |
| 116 | 11.65 | O 91% | 0.68 | 0.91 | 0.20 | 0.60 |
| 117 | 11.69 | O 91% | 0.36 | 0.71 | 0.10 | 0.39 |
| 118 | 11.70 | O 88% | 0.25 | 0.23 | −0.07 | 0.14 |
| 119 | 11.82 | O 92% | 0.55 | 0.94 | 0.12 | 0.54 |
| 120 | 11.85 | O 89% | 0.52 | 0.38 | 0.39 | 0.43 |
| 121 | 11.88 | O 92% | 0.48 | 0.34 | 0.27 | 0.36 |
| 122 | 12.02 | O 92% | 2.20 | 1.04 | 0.47 | 1.24 |
| 123 | 12.03 | O 96% | 2.20 | 1.04 | 0.47 | 1.24 |
| 124 | 12.09 | O 96% | 1.98 | 2.40 | 0.40 | 1.59 |
| 125 | 12.14 | O 92% | 1.72 | 0.53 | 0.46 | 0.90 |
| 126 | 12.28 | O 93% | 0.72 | 0.44 | 0.33 | 0.50 |
| 127 | 12.32 | O 96% | 3.24 | 1.07 | 0.50 | 1.60 |
| 128 | 13.42 | O 77% | 0.19 | 0.19 | 0.23 | 0.20 |
| 129 | 13.46 | O 79% | 0.27 | 0.33 | 0.26 | 0.29 |
| 130 | 13.48 | O 78% | 0.21 | 0.19 | 0.31 | 0.24 |
| 131 | 13.66 | O 81% | 0.34 | 0.14 | 0.16 | 0.21 |
| 132 | 13.70 | O 81% | 0.33 | 0.20 | 0.25 | 0.26 |
| 133 | 13.77 | O 82% | 0.34 | 0.40 | 0.35 | 0.36 |
| 134 | 13.87 | O 82% | 0.30 | 0.18 | 0.16 | 0.21 |
| 135 | 13.91 | O 83% | 0.32 | 0.29 | 0.20 | 0.27 |
| 136 | 15.85 | O 98% | 0.24 | 3.54 | 0.12 | 1.30 |
| 137 | 16.85 | O 98% | 3.45 | 0.32 | 0.35 | 1.38 |
| 138 | 17.76 | O 98% | 2.01 | 1.45 | 0.24 | 1.23 |
| 139 | 21.35 | O 83% | −0.10 | 0.00 | 0.89 | 0.26 |
| 140 | 21.40 | O 83% | −0.09 | 0.02 | 0.81 | 0.25 |
| 141 | 21.66 | O 83% | −0.03 | 0.12 | 0.25 | 0.11 |
| 142 | 21.74 | O 83% | 0.02 | −0.01 | 0.47 | 0.16 |
| 143 | 22.08 | O 84% | −0.01 | 0.18 | 0.36 | 0.18 |
| 144 | 22.33 | O 86% | 0.01 | 0.13 | 0.77 | 0.30 |
| 145 | 22.45 | O 84% | 0.06 | −0.05 | 0.45 | 0.15 |
| 146 | 22.49 | O 82% | −0.09 | 0.06 | 0.07 | 0.01 |
| 147 | 22.62 | O 83% | −0.16 | 0.25 | 0.19 | 0.10 |
| 148 | 22.88 | O 82% | 0.00 | −0.13 | 0.10 | −0.01 |
| 149 | 23.00 | O 83% | −0.07 | 0.17 | 0.19 | 0.10 |
| 150 | 23.20 | O 83% | 0.10 | −0.11 | 0.30 | 0.09 |
| 151 | 23.23 | O 82% | 0.02 | 0.05 | 0.16 | 0.08 |
| 152 | 23.26 | O 83% | −0.01 | 0.18 | 0.21 | 0.13 |
| 153 | 23.28 | O 82% | 0.04 | 0.26 | 0.22 | 0.17 |
| 154 | 23.44 | O 82% | 0.10 | 0.10 | 0.19 | 0.13 |
| 155 | 24.42 | O 89% | −0.02 | 0.06 | 0.18 | 0.08 |
| 156 | 24.74 | O 90% | −0.03 | 0.06 | 0.38 | 0.14 |
| 157 | 24.86 | O 89% | 0.01 | 0.33 | 0.09 | 0.14 |
| 158 | 25.13 | O 88% | 0.05 | 0.31 | 0.17 | 0.18 |
| 159 | 25.24 | O 89% | 0.14 | 0.25 | 0.15 | 0.18 |
| 160 | 25.31 | O 88% | 0.28 | 0.18 | 0.23 | 0.23 |
| 161 | 25.31 | O 89% | 0.28 | 0.18 | 0.23 | 0.23 |
| 162 | 25.42 | O 87% | 0.34 | 0.03 | 0.14 | 0.17 |

Over the whole mesh, with the branches numbered by frequency at each wave vector:

| Branch | Range (THz) | Mean γ | Its standard deviation | Heat capacity at 300 K (k) | Mostly |
| --- | --- | --- | --- | --- | --- |
| 1 | 0.21 to 1.19 | 0.99 | 0.31 | 0.998 | Ba 50% |
| 2 | 0.25 to 1.23 | 1.22 | 0.39 | 0.998 | Ba 52% |
| 3 | 0.45 to 1.35 | 1.71 | 0.54 | 0.997 | Ba 55% |
| 4 | 1.03 to 1.42 | 1.82 | 0.91 | 0.996 | Ba 58% |
| 5 | 1.20 to 1.54 | 1.36 | 0.38 | 0.996 | Ba 59% |
| 6 | 1.25 to 1.58 | 1.39 | 0.32 | 0.995 | Ba 60% |
| 7 | 1.40 to 1.65 | 1.42 | 0.44 | 0.995 | Ba 61% |
| 8 | 1.47 to 1.72 | 1.52 | 0.52 | 0.994 | Ba 62% |
| 9 | 1.62 to 1.78 | 1.30 | 0.35 | 0.994 | Ba 64% |
| 10 | 1.70 to 1.83 | 1.16 | 0.29 | 0.993 | Ba 66% |
| 11 | 1.74 to 1.93 | 1.17 | 0.32 | 0.993 | Ba 66% |
| 12 | 1.81 to 1.97 | 1.13 | 0.32 | 0.992 | Ba 65% |
| 13 | 1.87 to 2.04 | 1.02 | 0.29 | 0.992 | Ba 67% |
| 14 | 1.94 to 2.07 | 1.01 | 0.25 | 0.992 | Ba 68% |
| 15 | 2.00 to 2.10 | 0.99 | 0.28 | 0.991 | Ba 67% |
| 16 | 2.06 to 2.13 | 1.03 | 0.30 | 0.991 | Ba 68% |
| 17 | 2.08 to 2.20 | 1.07 | 0.15 | 0.990 | Ba 68% |
| 18 | 2.14 to 2.28 | 1.04 | 0.24 | 0.990 | Ba 62% |
| 19 | 2.20 to 2.32 | 1.14 | 0.21 | 0.989 | Ba 63% |
| 20 | 2.25 to 2.35 | 1.13 | 0.21 | 0.989 | Ba 65% |
| 21 | 2.32 to 2.42 | 1.09 | 0.20 | 0.988 | Ba 63% |
| 22 | 2.35 to 2.45 | 1.11 | 0.25 | 0.988 | Ba 62% |
| 23 | 2.40 to 2.49 | 1.23 | 0.26 | 0.987 | Ba 61% |
| 24 | 2.40 to 2.53 | 1.24 | 0.26 | 0.987 | Ba 57% |
| 25 | 2.50 to 2.62 | 1.14 | 0.22 | 0.986 | Ba 59% |
| 26 | 2.55 to 2.63 | 1.19 | 0.20 | 0.986 | Ba 60% |
| 27 | 2.57 to 2.73 | 1.19 | 0.21 | 0.985 | Ba 58% |
| 28 | 2.63 to 2.76 | 1.24 | 0.24 | 0.985 | Ba 56% |
| 29 | 2.67 to 2.79 | 1.25 | 0.21 | 0.984 | Ba 54% |
| 30 | 2.73 to 2.81 | 1.18 | 0.24 | 0.984 | Ba 50% |
| 31 | 2.80 to 2.90 | 1.19 | 0.18 | 0.983 | Ba 44% |
| 32 | 2.83 to 2.94 | 1.21 | 0.22 | 0.982 | Ba 43% |
| 33 | 2.91 to 3.02 | 1.26 | 0.21 | 0.982 | Ba 43% |
| 34 | 2.96 to 3.07 | 1.38 | 0.20 | 0.981 | Ba 40% |
| 35 | 3.00 to 3.19 | 1.50 | 0.24 | 0.980 | Ba 35% |
| 36 | 3.04 to 3.23 | 1.38 | 0.26 | 0.979 | Ba 31% |
| 37 | 3.10 to 3.26 | 1.41 | 0.23 | 0.979 | O 31% |
| 38 | 3.14 to 3.30 | 1.33 | 0.19 | 0.978 | O 30% |
| 39 | 3.22 to 3.40 | 1.37 | 0.19 | 0.977 | Ba 31% |
| 40 | 3.24 to 3.42 | 1.37 | 0.25 | 0.977 | Ba 29% |
| 41 | 3.30 to 3.49 | 1.33 | 0.22 | 0.976 | Ba 27% |
| 42 | 3.34 to 3.52 | 1.34 | 0.22 | 0.975 | O 29% |
| 43 | 3.36 to 3.61 | 1.28 | 0.24 | 0.975 | O 27% |
| 44 | 3.41 to 3.66 | 1.24 | 0.21 | 0.974 | Ba 28% |
| 45 | 3.49 to 3.74 | 1.38 | 0.22 | 0.973 | O 29% |
| 46 | 3.54 to 3.76 | 1.40 | 0.20 | 0.972 | O 30% |
| 47 | 3.59 to 3.80 | 1.44 | 0.24 | 0.971 | O 32% |
| 48 | 3.67 to 3.85 | 1.48 | 0.16 | 0.971 | O 35% |
| 49 | 3.72 to 3.90 | 1.47 | 0.16 | 0.970 | O 38% |
| 50 | 3.81 to 3.93 | 1.50 | 0.17 | 0.969 | O 41% |
| 51 | 3.83 to 3.99 | 1.48 | 0.19 | 0.968 | O 40% |
| 52 | 3.89 to 4.03 | 1.47 | 0.19 | 0.967 | O 39% |
| 53 | 3.95 to 4.14 | 1.33 | 0.18 | 0.966 | O 41% |
| 54 | 4.04 to 4.19 | 1.37 | 0.15 | 0.965 | O 42% |
| 55 | 4.13 to 4.26 | 1.28 | 0.17 | 0.964 | O 43% |
| 56 | 4.16 to 4.30 | 1.29 | 0.17 | 0.963 | O 42% |
| 57 | 4.20 to 4.36 | 1.26 | 0.15 | 0.962 | O 42% |
| 58 | 4.28 to 4.42 | 1.21 | 0.17 | 0.961 | O 43% |
| 59 | 4.36 to 4.46 | 1.21 | 0.14 | 0.960 | O 42% |
| 60 | 4.41 to 4.51 | 1.22 | 0.12 | 0.959 | O 43% |
| 61 | 4.45 to 4.53 | 1.24 | 0.13 | 0.958 | O 43% |
| 62 | 4.49 to 4.59 | 1.29 | 0.14 | 0.957 | O 44% |
| 63 | 4.55 to 4.66 | 1.31 | 0.12 | 0.956 | O 45% |
| 64 | 4.60 to 4.71 | 1.24 | 0.15 | 0.955 | O 46% |
| 65 | 4.67 to 4.80 | 1.26 | 0.16 | 0.954 | O 46% |
| 66 | 4.73 to 4.91 | 1.17 | 0.14 | 0.952 | O 52% |
| 67 | 4.81 to 4.98 | 1.36 | 0.19 | 0.951 | O 48% |
| 68 | 4.86 to 5.02 | 1.40 | 0.15 | 0.950 | O 48% |
| 69 | 4.92 to 5.04 | 1.31 | 0.19 | 0.949 | O 48% |
| 70 | 4.97 to 5.15 | 1.18 | 0.12 | 0.947 | O 57% |
| 71 | 5.02 to 5.22 | 1.24 | 0.15 | 0.946 | O 59% |
| 72 | 5.09 to 5.28 | 1.15 | 0.20 | 0.944 | O 63% |
| 73 | 5.17 to 5.38 | 1.15 | 0.14 | 0.943 | O 63% |
| 74 | 5.20 to 5.47 | 1.18 | 0.17 | 0.941 | O 60% |
| 75 | 5.28 to 5.52 | 1.15 | 0.17 | 0.940 | O 58% |
| 76 | 5.33 to 5.58 | 1.13 | 0.12 | 0.938 | O 60% |
| 77 | 5.48 to 5.70 | 1.24 | 0.19 | 0.936 | O 68% |
| 78 | 5.58 to 5.82 | 1.29 | 0.22 | 0.934 | O 62% |
| 79 | 5.71 to 5.86 | 1.32 | 0.12 | 0.932 | O 65% |
| 80 | 5.73 to 5.90 | 1.22 | 0.17 | 0.930 | O 59% |
| 81 | 5.83 to 6.05 | 1.09 | 0.15 | 0.928 | O 61% |
| 82 | 5.87 to 6.08 | 1.21 | 0.15 | 0.927 | O 67% |
| 83 | 5.94 to 6.13 | 1.11 | 0.16 | 0.926 | O 67% |
| 84 | 5.97 to 6.23 | 1.19 | 0.26 | 0.924 | O 75% |
| 85 | 6.11 to 6.30 | 0.97 | 0.18 | 0.922 | O 74% |
| 86 | 6.20 to 6.39 | 1.05 | 0.13 | 0.920 | O 81% |
| 87 | 6.28 to 6.46 | 1.07 | 0.13 | 0.918 | O 81% |
| 88 | 6.30 to 6.55 | 0.90 | 0.19 | 0.916 | O 82% |
| 89 | 6.42 to 6.72 | 0.74 | 0.26 | 0.913 | O 83% |
| 90 | 6.47 to 6.79 | 0.59 | 0.21 | 0.911 | O 84% |
| 91 | 6.58 to 6.89 | 0.51 | 0.22 | 0.908 | O 86% |
| 92 | 6.64 to 7.03 | 0.46 | 0.15 | 0.906 | O 85% |
| 93 | 6.90 to 7.07 | 0.43 | 0.11 | 0.902 | O 81% |
| 94 | 6.90 to 7.16 | 0.53 | 0.18 | 0.901 | O 83% |
| 95 | 7.08 to 7.21 | 0.47 | 0.20 | 0.898 | O 79% |
| 96 | 7.14 to 7.36 | 0.55 | 0.14 | 0.895 | O 82% |
| 97 | 7.33 to 7.58 | 0.38 | 0.11 | 0.889 | O 81% |
| 98 | 7.36 to 7.60 | 0.41 | 0.09 | 0.888 | O 79% |
| 99 | 7.48 to 7.89 | 0.30 | 0.19 | 0.881 | O 83% |
| 100 | 7.75 to 8.03 | 0.26 | 0.14 | 0.877 | O 84% |
| 101 | 7.80 to 8.50 | 0.09 | 0.18 | 0.868 | O 85% |
| 102 | 8.30 to 8.78 | 0.23 | 0.17 | 0.859 | O 87% |
| 103 | 8.72 to 9.23 | 0.35 | 0.15 | 0.845 | O 86% |
| 104 | 8.95 to 9.54 | 0.32 | 0.14 | 0.835 | O 87% |
| 105 | 9.52 to 10.49 | 0.37 | 0.13 | 0.817 | O 89% |
| 106 | 9.78 to 10.69 | 0.48 | 0.03 | 0.805 | O 95% |
| 107 | 10.74 to 10.98 | 0.80 | 0.54 | 0.782 | O 90% |
| 108 | 10.79 to 11.02 | 0.72 | 0.38 | 0.779 | O 90% |
| 109 | 10.84 to 11.23 | 0.72 | 0.30 | 0.773 | O 90% |
| 110 | 11.16 to 11.27 | 0.45 | 0.06 | 0.769 | O 89% |
| 111 | 11.25 to 11.52 | 0.73 | 0.34 | 0.765 | O 91% |
| 112 | 11.39 to 11.56 | 0.49 | 0.22 | 0.760 | O 90% |
| 113 | 11.51 to 11.57 | 0.30 | 0.11 | 0.758 | O 90% |
| 114 | 11.55 to 11.63 | 0.37 | 0.10 | 0.757 | O 90% |
| 115 | 11.59 to 11.67 | 0.34 | 0.09 | 0.755 | O 90% |
| 116 | 11.62 to 11.69 | 0.45 | 0.12 | 0.754 | O 91% |
| 117 | 11.68 to 11.74 | 0.47 | 0.13 | 0.752 | O 91% |
| 118 | 11.71 to 11.81 | 0.75 | 0.40 | 0.751 | O 92% |
| 119 | 11.76 to 11.88 | 0.69 | 0.29 | 0.748 | O 92% |
| 120 | 11.82 to 11.92 | 0.71 | 0.32 | 0.747 | O 92% |
| 121 | 11.89 to 12.02 | 0.80 | 0.27 | 0.743 | O 92% |
| 122 | 11.97 to 12.04 | 0.87 | 0.32 | 0.742 | O 93% |
| 123 | 12.00 to 12.14 | 0.96 | 0.28 | 0.740 | O 93% |
| 124 | 12.07 to 12.21 | 1.13 | 0.27 | 0.737 | O 95% |
| 125 | 12.14 to 12.26 | 0.86 | 0.26 | 0.735 | O 94% |
| 126 | 12.22 to 12.38 | 0.70 | 0.22 | 0.732 | O 93% |
| 127 | 12.41 to 13.49 | 0.66 | 0.49 | 0.696 | O 83% |
| 128 | 13.43 to 13.52 | 0.27 | 0.02 | 0.688 | O 79% |
| 129 | 13.46 to 13.60 | 0.29 | 0.04 | 0.686 | O 79% |
| 130 | 13.51 to 13.71 | 0.29 | 0.03 | 0.683 | O 81% |
| 131 | 13.66 to 13.80 | 0.28 | 0.04 | 0.680 | O 81% |
| 132 | 13.69 to 13.81 | 0.31 | 0.03 | 0.678 | O 81% |
| 133 | 13.76 to 13.97 | 0.31 | 0.04 | 0.674 | O 82% |
| 134 | 13.88 to 13.98 | 0.27 | 0.02 | 0.672 | O 83% |
| 135 | 13.91 to 16.00 | 1.06 | 0.42 | 0.638 | O 91% |
| 136 | 14.99 to 16.31 | 1.33 | 0.05 | 0.600 | O 96% |
| 137 | 16.44 to 17.23 | 1.35 | 0.03 | 0.567 | O 97% |
| 138 | 16.67 to 17.75 | 1.28 | 0.02 | 0.547 | O 97% |
| 139 | 21.35 to 21.56 | 0.27 | 0.01 | 0.408 | O 83% |
| 140 | 21.37 to 21.68 | 0.24 | 0.03 | 0.405 | O 83% |
| 141 | 21.65 to 21.96 | 0.15 | 0.02 | 0.396 | O 83% |
| 142 | 21.75 to 22.14 | 0.16 | 0.01 | 0.394 | O 83% |
| 143 | 22.10 to 22.44 | 0.19 | 0.04 | 0.382 | O 84% |
| 144 | 22.27 to 22.48 | 0.23 | 0.05 | 0.379 | O 85% |
| 145 | 22.39 to 22.69 | 0.16 | 0.04 | 0.375 | O 84% |
| 146 | 22.46 to 22.72 | 0.09 | 0.05 | 0.372 | O 83% |
| 147 | 22.62 to 22.97 | 0.09 | 0.04 | 0.367 | O 83% |
| 148 | 22.79 to 23.01 | 0.07 | 0.04 | 0.362 | O 82% |
| 149 | 22.96 to 23.17 | 0.09 | 0.03 | 0.358 | O 82% |
| 150 | 22.97 to 23.22 | 0.10 | 0.03 | 0.356 | O 83% |
| 151 | 23.19 to 23.40 | 0.14 | 0.02 | 0.351 | O 82% |
| 152 | 23.23 to 23.51 | 0.14 | 0.02 | 0.350 | O 83% |
| 153 | 23.28 to 23.65 | 0.10 | 0.02 | 0.345 | O 82% |
| 154 | 23.41 to 23.89 | 0.10 | 0.03 | 0.342 | O 83% |
| 155 | 24.44 to 24.89 | 0.10 | 0.01 | 0.312 | O 89% |
| 156 | 24.72 to 24.96 | 0.12 | 0.01 | 0.308 | O 89% |
| 157 | 24.86 to 25.08 | 0.16 | 0.01 | 0.305 | O 89% |
| 158 | 25.05 to 25.15 | 0.18 | 0.02 | 0.302 | O 89% |
| 159 | 25.13 to 25.26 | 0.19 | 0.01 | 0.299 | O 88% |
| 160 | 25.16 to 25.32 | 0.19 | 0.02 | 0.298 | O 88% |
| 161 | 25.32 to 25.39 | 0.23 | 0.01 | 0.295 | O 88% |
| 162 | 25.33 to 25.64 | 0.23 | 0.02 | 0.292 | O 87% |

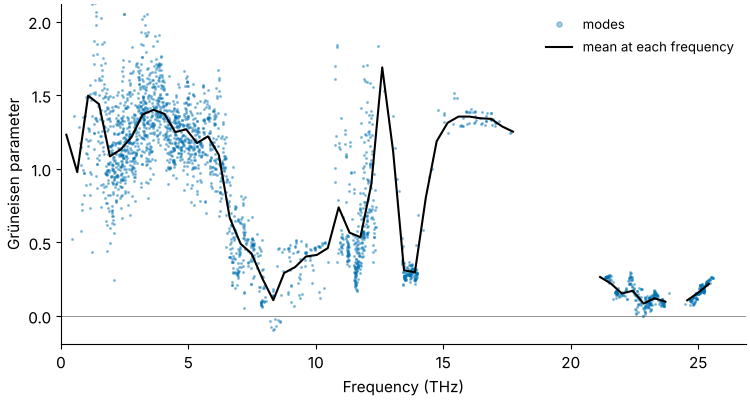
The volume Grüneisen parameters of 2,500 modes of S2 picked at random from the mesh, of which 13 lie outside the plot. A positive one softens as the crystal swells. Modes with a negative one hold 0.4% of the heat capacity at 300 K.

#### Expansion to first order

Warming at a fixed cell builds up a thermal pressure, positive in compression, whose slope with temperature is Σ c·γᵢ/V over the modes, where c is a mode's heat capacity. Letting the cell yield turns that into α = S·Σ c·γ/V. At 300 K, Cv = 2.4484 k per atom and V = 17.707 Å³ per atom, so Cv/V = 1.9091 MPa/K.

| Direction | γ, weighted by heat capacity | Thermal pressure's slope (MPa/K) | α (10⁻⁶/K) |
| --- | --- | --- | --- |
| xx | 1.316 | 2.512 | 17.76 |
| yy | 1.036 | 1.978 | 10.70 |
| zz | 0.585 | 1.118 | 9.89 |
| yz | 0.000 | 0.000 | 0.00 |
| xz | 0.078 | 0.148 | −0.39 |
| xy | 0.000 | 0.000 | 0.00 |

The first three add up to a volume coefficient of 38.3×10⁻⁶/K, and the shears are engineering strains. The tensor's principal values are 9.9, 10.7, 17.8×10⁻⁶/K. Zero-point motion alone swells the static cell by 0.61% in volume. The heat capacity at constant pressure adds T·V·α·C·α, which is 0.0295 k per atom at 300 K.

| T (K) | γ = αBV/Cv | α along a (10⁻⁶/K) | along b | along c | α volume | Volume over the static one (%) | Cp (J/(K mol of atoms)) |
| --- | --- | --- | --- | --- | --- | --- | --- |
| 30 | 0.985 | 4.15 | 1.26 | 1.10 | 6.22 | 0.620 | 2.739 |
| 40 | 0.985 | 6.31 | 2.30 | 1.75 | 10.08 | 0.628 | 4.438 |
| 50 | 0.987 | 8.16 | 3.35 | 2.57 | 13.77 | 0.640 | 6.052 |
| 75 | 0.976 | 11.37 | 5.47 | 4.73 | 21.09 | 0.685 | 9.389 |
| 100 | 0.953 | 13.30 | 6.89 | 6.45 | 26.00 | 0.744 | 11.872 |
| 125 | 0.927 | 14.57 | 7.90 | 7.66 | 29.37 | 0.813 | 13.791 |
| 150 | 0.904 | 15.48 | 8.64 | 8.52 | 31.80 | 0.890 | 15.328 |
| 200 | 0.866 | 16.64 | 9.65 | 9.65 | 35.02 | 1.058 | 17.662 |
| 250 | 0.838 | 17.33 | 10.29 | 10.36 | 37.02 | 1.238 | 19.348 |
| 300 | 0.817 | 17.76 | 10.70 | 10.84 | 38.35 | 1.427 | 20.603 |
| 350 | 0.801 | 18.03 | 10.98 | 11.19 | 39.26 | 1.621 | 21.552 |
| 400 | 0.789 | 18.22 | 11.19 | 11.45 | 39.92 | 1.819 | 22.281 |
| 450 | 0.780 | 18.36 | 11.33 | 11.64 | 40.40 | 2.020 | 22.851 |
| 500 | 0.773 | 18.46 | 11.44 | 11.79 | 40.76 | 2.223 | 23.304 |
| 600 | 0.764 | 18.59 | 11.59 | 12.00 | 41.26 | 2.633 | 23.976 |
| 700 | 0.758 | 18.67 | 11.69 | 12.13 | 41.58 | 3.047 | 24.448 |
| 800 | 0.754 | 18.72 | 11.75 | 12.22 | 41.80 | 3.464 | 24.803 |
| 900 | 0.751 | 18.76 | 11.79 | 12.29 | 41.95 | 3.883 | 25.083 |
| 1000 | 0.749 | 18.78 | 11.83 | 12.33 | 42.06 | 4.303 | 25.315 |

Under 30 K the mesh is too coarse for the few modes that count.

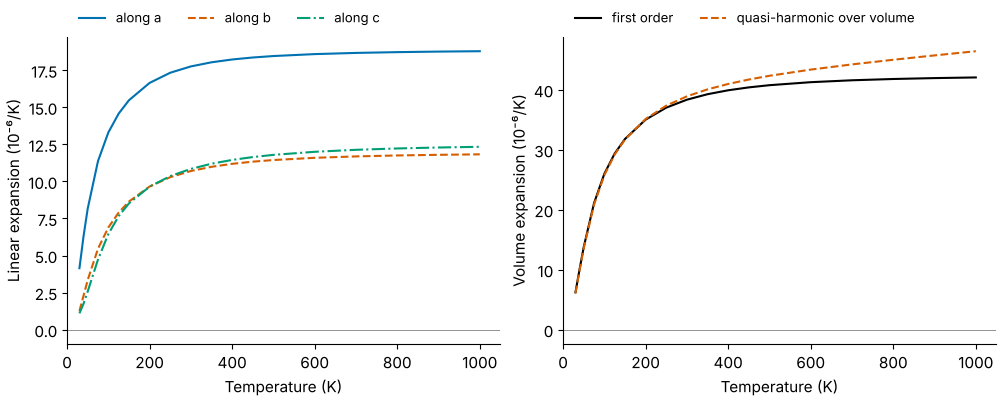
The coefficients of thermal expansion of S2, along the conventional cell's axes to first order (left) and of its volume (right). The quasi-harmonic curve ends where its least free energy leaves the volumes in the fit, or at 1,000 K.

#### The quasi-harmonic approximation over volume

At each of these volumes the cell's shape and the atoms were relaxed in the static potential, and the phonons were calculated again. Energies are in meV per atom, the static one being measured from the static minimum.

| Change (%) | Volume (Å³/atom) | Static energy | Static pressure (GPa) | Lowest mode (THz) | Mean (THz) | Phonons' free energy at 0 K | 300 K | 600 K | 900 K | In the fit |
| --- | --- | --- | --- | --- | --- | --- | --- | --- | --- | --- |
| −3.5 | 17.087 | 2.91 | 1.549 | 0.22 | 8.994 | 55.80 | 13.06 | −96.41 | −243.39 | yes |
| −2.0 | 17.353 | 0.93 | 0.852 | 0.22 | 8.928 | 55.38 | 12.17 | −98.03 | −245.78 | yes |
| −1.0 | 17.530 | 0.23 | 0.416 | 0.21 | 8.883 | 55.10 | 11.54 | −99.19 | −247.49 | yes |
| 0.0 | 17.707 | 0.00 | 0.000 | 0.21 | 8.838 | 54.83 | 10.91 | −100.36 | −249.21 | yes |
| 1.0 | 17.884 | 0.22 | −0.398 | 0.21 | 8.794 | 54.55 | 10.26 | −101.55 | −250.97 | yes |
| 2.0 | 18.061 | 0.87 | −0.775 | 0.21 | 8.752 | 54.29 | 9.67 | −102.64 | −252.57 | yes |
| 3.5 | 18.327 | 2.61 | −1.316 | 0.21 | 8.688 | 53.90 | 8.72 | −104.39 | −255.16 | yes |
| 5.0 | 18.592 | 5.21 | −1.821 | 0.20 | 8.625 | 53.51 | 7.76 | −106.17 | −257.79 | yes |
| 7.0 | 18.947 | 9.93 | −2.440 | 0.20 | 8.543 | 53.00 | 6.46 | −108.60 | −261.39 | yes |
| 9.5 | 19.389 | 17.63 | −3.112 | 0.18 | 8.454 | 52.45 | 5.16 | −111.00 | −264.92 | yes |

The static energy is fitted by a third-order Birch–Murnaghan curve, which gives the calculated pressures within 0.02 GPa, and the phonons' free energy by a parabola, which misses it at 300 K by at most 0.118 meV per atom. Their sum F is least at the equilibrium volume. There B = V·∂²F/∂V², α = (∂s/∂V)/B with s the entropy, and Cp = Cv + T·V·B·α².

| T (K) | Volume (Å³/atom) | B (GPa) | α volume (10⁻⁶/K) | The same to first order | Cp (J/(K mol of atoms)) |
| --- | --- | --- | --- | --- | --- |
| 0 | 17.8147 | 40.3 | 0.0 | 0.0 | 0.000 |
| 50 | 17.8193 | 40.2 | 13.6 | 13.8 | 6.101 |
| 75 | 17.8274 | 40.1 | 20.9 | 21.1 | 9.437 |
| 100 | 17.8377 | 40.0 | 25.8 | 26.0 | 11.913 |
| 125 | 17.8498 | 39.9 | 29.2 | 29.4 | 13.824 |
| 150 | 17.8636 | 39.8 | 31.7 | 31.8 | 15.355 |
| 200 | 17.8935 | 39.5 | 35.1 | 35.0 | 17.674 |
| 250 | 17.9263 | 39.3 | 37.4 | 37.0 | 19.347 |
| 300 | 17.9603 | 39.0 | 38.9 | 38.3 | 20.589 |
| 350 | 17.9960 | 38.8 | 40.1 | 39.3 | 21.526 |
| 400 | 18.0322 | 38.5 | 41.0 | 39.9 | 22.244 |
| 450 | 18.0696 | 38.3 | 41.7 | 40.4 | 22.804 |
| 500 | 18.1076 | 38.0 | 42.3 | 40.8 | 23.249 |
| 600 | 18.1853 | 37.5 | 43.4 | 41.3 | 23.905 |
| 700 | 18.2653 | 36.9 | 44.2 | 41.6 | 24.366 |
| 800 | 18.3470 | 36.4 | 45.0 | 41.8 | 24.712 |
| 900 | 18.4305 | 35.9 | 45.7 | 41.9 | 24.987 |
| 1000 | 18.5156 | 35.3 | 46.4 | 42.1 | 25.217 |

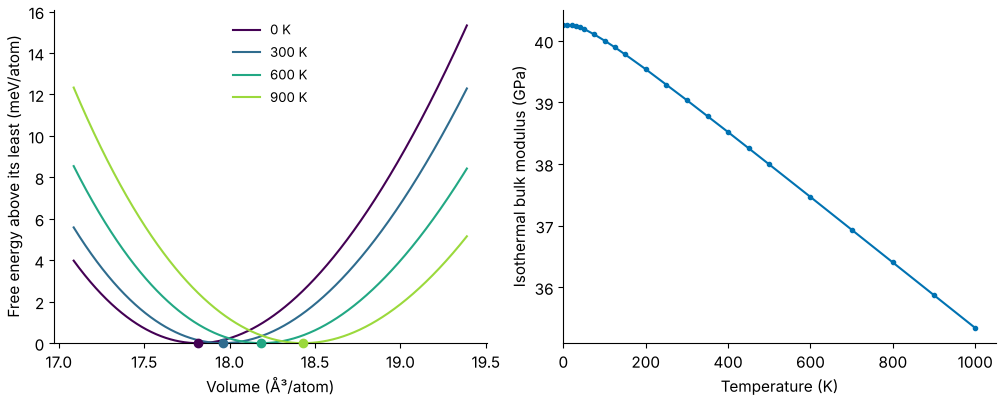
The fitted quasi-harmonic free energy of S2 against volume, each curve measured from its own lowest value, with a dot on each minimum that lies inside the range (left). The bulk modulus is the curvature at the minimum (right).

#### Error bars

The first-order calculation was repeated with a supercell of 972 atoms, a mesh of 6×6×4 and strains of ±1.0%. Its lowest mode is 0.26 THz. At 300 K the two runs give the following.

| Run | α along a (10⁻⁶/K) | along b | along c | α volume | γ = αBV/Cv | Static B (GPa) | Cp (J/(K mol of atoms)) | Entropy (J/(K mol of atoms)) |
| --- | --- | --- | --- | --- | --- | --- | --- | --- |
| Main | 17.76 | 10.70 | 10.84 | 38.35 | 0.82 | 40.65 | 20.60 | 27.42 |
| Repeated | 17.63 | 10.78 | 10.32 | 38.29 | 0.82 | 40.66 | 20.60 | 27.43 |

The fit over volume was repeated without an outer volume.

| Fit | B (GPa) | α volume (10⁻⁶/K) |
| --- | --- | --- |
| All volumes | 39.04 | 38.91 |
| Without the smallest | 39.31 | 39.33 |
| Without the largest | 38.33 | 39.94 |

| Value | Source | Arithmetic | Change |
| --- | --- | --- | --- |
| Volume expansion, first order (10⁻⁶/K) | supercell, mesh and strain | 38.29 − 38.35 | −0.06 |
| Volume expansion, first order (10⁻⁶/K) | the two theories | 38.91 − 38.35 | 0.56 |
| Volume expansion, quasi-harmonic over volume (10⁻⁶/K) | the two theories | 38.35 − 38.91 | −0.56 |
| Volume expansion, quasi-harmonic over volume (10⁻⁶/K) | the fit's range | 39.94 − 38.91 | 1.03 |
| Grüneisen parameter, αBV/Cv | supercell, mesh and strain | 0.82 − 0.82 | 0.00 |
| Grüneisen parameter, αBV/Cv | the two theories | 0.56 × 0.0213, which is BV/Cv in 10⁶ K | 0.01 |
| Cp (J/(K mol of atoms)) | supercell, mesh and strain | 20.60 − 20.60 | 0.00 |
| Cp (J/(K mol of atoms)) | the expansion's bar | 2 × 0.56/38.35 × 0.25, which is Cp − Cv | 0.01 |
| Vibrational entropy (J/(K mol of atoms)) | supercell, mesh and strain | 27.43 − 27.42 | 0.01 |
| Static bulk modulus (GPa) | supercell, mesh and strain | 40.66 − 40.65 | 0.01 |
| Bulk modulus, quasi-harmonic over volume (GPa) | the fit's range | 38.33 − 39.04 | −0.71 |

A value's bar is the root of the sum of the squares of its changes, and at least one in the last place that is printed.

### The polymorph's values

| At 300 K | Value | Error bar | The bar covers |
| --- | --- | --- | --- |
| Volume expansion, first order (10⁻⁶/K) | 38.3 | ±0.6 | supercell, mesh and strain; the two theories |
| Volume expansion, quasi-harmonic over volume (10⁻⁶/K) | 38.9 | ±1.2 | the two theories; the fit's range |
| Grüneisen parameter, αBV/Cv | 0.82 | ±0.01 | supercell, mesh and strain; the two theories |
| Cp (J/(K mol of atoms)) | 20.60 | ±0.01 | supercell, mesh and strain; the expansion's bar |
| Vibrational entropy (J/(K mol of atoms)) | 27.42 | ±0.01 | supercell, mesh and strain |
| Static bulk modulus (GPa) | 40.7 | ±0.1 | supercell, mesh and strain |
| Bulk modulus, quasi-harmonic over volume (GPa) | 39.0 | ±0.7 | the fit's range |
| Cp (J/(g K)) | 0.356 | ±0.001 | supercell, mesh and strain; the expansion's bar |
| Debye temperature of the hot limit, from the mean square frequency (K) | 705 | not calculated | nothing |

The linear expansion of S2 at 300 K, to first order and in 10⁻⁶/K, is:

| Run | Along a | Along b | Along c | Least principal value | Middle | Greatest |
| --- | --- | --- | --- | --- | --- | --- |
| Main | 17.8 | 10.7 | 10.8 | 9.9 | 10.7 | 17.8 |
| Repeated with other settings | 17.6 | 10.8 | 10.3 | 9.8 | 10.8 | 17.7 |

As a test, six supercells were drawn from the harmonic phonons' own distribution of displacements, with zero-point motion. This is the rms force that the harmonic constants miss in them, as a share of the whole, at the first of 100, 300 and 600 K where it passes 40%. The test's supercell is smaller than the phonons', and has harmonic constants of its own. A large share need not shift an element's mean frequency much.

| T (K) | All atoms of S2 | O | Se | Ba | Eu |
| --- | --- | --- | --- | --- | --- |
| 600 | 40% | 43% | 35% | 45% | 28% |

No bar covers anharmonicity beyond the quasi-harmonic level or the functional's error. The potential has no spins, so magnetic order, its heat capacity and its coupling to the lattice are left out. In S2 40% of the rms force at 600 K isn't harmonic, so its values at that temperature and above are rough. No separate long-range electric term is added to the phonons, so the splitting of longitudinal from transverse optical modes is missing at Γ and rough near it. Values above room temperature assume that the phase survives. The electrons' heat capacity is left out.

## Thermal conductivity of the lattice of polymorph S2

The phonons here are calculated in the learned interatomic potential that was used for the structure search.

Phonons carry heat in two ways. Each mode travels as a particle until it is scattered, which gives κ = Σ c·v·v·τ/V from its heat capacity c, group velocity v and lifetime τ. Where branches lie closer together than their widths, heat also passes between them like a wave. That second part, the coherence, comes from the terms of the Green–Kubo formula that join two different branches at one wave vector, each weighted by a Lorentzian of their difference in frequency with the sum of their widths. It is negligible in simple crystals, but its share grows with temperature, and it can dominate in large or soft cells. Both need the modes' widths, and so the cubic part of the energy.

### Polymorph S2

The structure (54 atoms in the primitive cell) is at rest in the potential, and its harmonic constants come from a supercell of 2268 atoms.

#### How anharmonic it is

Six supercells were drawn at each temperature from the harmonic phonons' own distribution of displacements, with zero-point motion and without modes under 0.3 THz. The measure is the rms of the force that the harmonic constants miss, over the rms of the whole force. The test's supercell is smaller than the phonons', and has harmonic constants of its own. Perturbation theory is taken here to be rough where that passes 0.4.

| T (K) | All atoms | O | Se | Ba | Eu |
| --- | --- | --- | --- | --- | --- |
| 100 | 0.185 | 0.186 | 0.183 | 0.221 | 0.163 |
| 300 | 0.271 | 0.287 | 0.245 | 0.325 | 0.231 |
| 600 | 0.400 | 0.432 | 0.353 | 0.447 | 0.276 |

#### Third-order force constants

Each atom of the primitive cell was moved by ±0.03 Å along each axis, together with each atom within 5.83 Å of it, in a supercell of 108 atoms. That took 90,504 supercells. From the force F on a third atom, Φ = −[F(+,+) − F(+,−) − F(−,+) + F(−,−)]/(4h²), where h is the step. The constants were kept for the 64,326 ordered sets of three atoms, the first in the primitive cell, that all lie within that range of one another. They should not depend on the order of the three, and averaging over the orders changed them by 0.43%. They should also sum to zero over any one atom, since moving the whole crystal costs nothing. The cut-off breaks that rule slightly, and restoring it changed them by 0.50%.

#### Widths

A mode decays into two others, or merges with one, at a rate given by the golden rule, and its width is that rate over 2π. The sum runs over a mesh of 60 wave vectors, of which 24 are distinct, with tetrahedra for the conservation of energy. Natural isotopes add a width that doesn't depend on temperature. Widths here are full widths in THz, and a lifetime is τ = 1/(2π × width). These are the optical modes at Γ. The rule fails for a mode that is wider than its frequency, and overstates the isotopes' width in a flat branch. No separate long-range electric term is added to the phonons, so the splitting of longitudinal from transverse optical modes is missing at Γ and rough near it.

| Mode | THz | Width at 100 K | 300 K | 600 K | From isotopes | Lifetime at 300 K (ps) |
| --- | --- | --- | --- | --- | --- | --- |
| 4 | 1.01 | 0.0604 | 0.2096 | 0.4260 | 0.0000 | 0.759 |
| 5 | 1.40 | 0.0220 | 0.0765 | 0.1556 | 0.0001 | 2.08 |
| 6 | 1.44 | 0.0253 | 0.0904 | 0.1845 | 0.0001 | 1.76 |
| 7 | 1.48 | 0.0274 | 0.0974 | 0.1985 | 0.0001 | 1.63 |
| 8 | 1.49 | 0.0318 | 0.1131 | 0.2305 | 0.0001 | 1.41 |
| 9 | 1.65 | 0.0161 | 0.0573 | 0.1168 | 0.0001 | 2.77 |
| 10 | 1.74 | 0.0186 | 0.0664 | 0.1353 | 0.0002 | 2.39 |
| 11 | 1.78 | 0.0251 | 0.0921 | 0.1886 | 0.0000 | 1.73 |
| 12 | 1.89 | 0.0268 | 0.0974 | 0.1990 | 0.0002 | 1.63 |
| 13 | 1.95 | 0.0346 | 0.1202 | 0.2444 | 0.0002 | 1.32 |
| 14 | 2.01 | 0.0186 | 0.0675 | 0.1381 | 0.0002 | 2.35 |
| 15 | 2.03 | 0.0180 | 0.0668 | 0.1373 | 0.0001 | 2.38 |
| 16 | 2.14 | 0.0262 | 0.0954 | 0.1951 | 0.0003 | 1.66 |
| 17 | 2.22 | 0.0239 | 0.0875 | 0.1793 | 0.0001 | 1.82 |
| 18 | 2.22 | 0.0284 | 0.0997 | 0.2035 | 0.0001 | 1.59 |
| 19 | 2.29 | 0.0232 | 0.0869 | 0.1783 | 0.0004 | 1.82 |
| 20 | 2.33 | 0.0274 | 0.0980 | 0.2002 | 0.0001 | 1.62 |
| 21 | 2.36 | 0.0293 | 0.1062 | 0.2169 | 0.0005 | 1.49 |
| 22 | 2.41 | 0.0267 | 0.0993 | 0.2039 | 0.0004 | 1.60 |
| 23 | 2.42 | 0.0308 | 0.1121 | 0.2291 | 0.0001 | 1.42 |
| 24 | 2.45 | 0.0283 | 0.1021 | 0.2086 | 0.0005 | 1.55 |
| 25 | 2.51 | 0.0315 | 0.1121 | 0.2286 | 0.0003 | 1.42 |
| 26 | 2.56 | 0.0268 | 0.0964 | 0.1970 | 0.0004 | 1.64 |
| 27 | 2.57 | 0.0262 | 0.0939 | 0.1919 | 0.0004 | 1.69 |
| 28 | 2.66 | 0.0433 | 0.1564 | 0.3197 | 0.0005 | 1.01 |
| 29 | 2.76 | 0.0394 | 0.1331 | 0.2703 | 0.0005 | 1.19 |
| 30 | 2.76 | 0.0260 | 0.0945 | 0.1934 | 0.0002 | 1.68 |
| 31 | 2.83 | 0.0301 | 0.1070 | 0.2182 | 0.0006 | 1.48 |
| 32 | 2.86 | 0.0380 | 0.1359 | 0.2776 | 0.0010 | 1.16 |
| 33 | 2.96 | 0.0446 | 0.1519 | 0.3085 | 0.0004 | 1.05 |
| 34 | 2.98 | 0.0500 | 0.1742 | 0.3546 | 0.0005 | 0.911 |
| 35 | 3.02 | 0.0256 | 0.0883 | 0.1795 | 0.0003 | 1.80 |
| 36 | 3.06 | 0.0402 | 0.1428 | 0.2914 | 0.0004 | 1.11 |
| 37 | 3.15 | 0.0311 | 0.1069 | 0.2174 | 0.0008 | 1.48 |
| 38 | 3.16 | 0.0435 | 0.1393 | 0.2813 | 0.0006 | 1.14 |
| 39 | 3.24 | 0.0321 | 0.1081 | 0.2193 | 0.0004 | 1.47 |
| 40 | 3.26 | 0.0560 | 0.1838 | 0.3721 | 0.0004 | 0.864 |
| 41 | 3.31 | 0.0308 | 0.1072 | 0.2185 | 0.0004 | 1.48 |
| 42 | 3.35 | 0.0259 | 0.0893 | 0.1816 | 0.0004 | 1.78 |
| 43 | 3.42 | 0.0539 | 0.1690 | 0.3403 | 0.0005 | 0.939 |
| 44 | 3.44 | 0.0444 | 0.1509 | 0.3066 | 0.0005 | 1.05 |
| 45 | 3.49 | 0.0303 | 0.1038 | 0.2110 | 0.0005 | 1.53 |
| 46 | 3.56 | 0.0357 | 0.1184 | 0.2400 | 0.0010 | 1.33 |
| 47 | 3.64 | 0.0394 | 0.1271 | 0.2572 | 0.0007 | 1.24 |
| 48 | 3.67 | 0.0606 | 0.1964 | 0.3970 | 0.0010 | 0.806 |
| 49 | 3.79 | 0.0466 | 0.1561 | 0.3169 | 0.0015 | 1.01 |
| 50 | 3.83 | 0.0534 | 0.1744 | 0.3527 | 0.0011 | 0.907 |
| 51 | 3.85 | 0.0460 | 0.1508 | 0.3058 | 0.0011 | 1.05 |
| 52 | 3.95 | 0.0888 | 0.2805 | 0.5654 | 0.0015 | 0.564 |
| 53 | 3.95 | 0.0728 | 0.2325 | 0.4696 | 0.0006 | 0.683 |
| 54 | 4.04 | 0.0930 | 0.2911 | 0.5863 | 0.0004 | 0.546 |
| 55 | 4.12 | 0.0777 | 0.2427 | 0.4889 | 0.0007 | 0.654 |
| 56 | 4.28 | 0.0640 | 0.2051 | 0.4142 | 0.0010 | 0.772 |
| 57 | 4.28 | 0.0592 | 0.1879 | 0.3793 | 0.0014 | 0.841 |
| 58 | 4.34 | 0.0562 | 0.1685 | 0.3377 | 0.0036 | 0.925 |
| 59 | 4.38 | 0.0512 | 0.1625 | 0.3279 | 0.0061 | 0.944 |
| 60 | 4.43 | 0.0521 | 0.1626 | 0.3288 | 0.0020 | 0.967 |
| 61 | 4.50 | 0.0671 | 0.2081 | 0.4193 | 0.0012 | 0.760 |
| 62 | 4.53 | 0.0719 | 0.2264 | 0.4571 | 0.0028 | 0.694 |
| 63 | 4.55 | 0.0636 | 0.2058 | 0.4167 | 0.0032 | 0.761 |
| 64 | 4.62 | 0.0726 | 0.2293 | 0.4657 | 0.0011 | 0.691 |
| 65 | 4.68 | 0.0748 | 0.2360 | 0.4777 | 0.0010 | 0.671 |
| 66 | 4.75 | 0.0997 | 0.3089 | 0.6223 | 0.0008 | 0.514 |
| 67 | 4.83 | 0.0621 | 0.1956 | 0.3959 | 0.0004 | 0.812 |
| 68 | 4.93 | 0.0782 | 0.2419 | 0.4877 | 0.0015 | 0.654 |
| 69 | 5.03 | 0.0885 | 0.2973 | 0.6125 | 0.0006 | 0.534 |
| 70 | 5.16 | 0.0802 | 0.2609 | 0.5355 | 0.0010 | 0.608 |
| 71 | 5.16 | 0.0741 | 0.2209 | 0.4440 | 0.0010 | 0.717 |
| 72 | 5.23 | 0.1021 | 0.3033 | 0.6084 | 0.0005 | 0.524 |
| 73 | 5.36 | 0.0808 | 0.2433 | 0.4905 | 0.0012 | 0.651 |
| 74 | 5.43 | 0.0923 | 0.2938 | 0.6027 | 0.0018 | 0.538 |
| 75 | 5.53 | 0.1194 | 0.3568 | 0.7172 | 0.0021 | 0.443 |
| 76 | 5.54 | 0.0804 | 0.2489 | 0.5046 | 0.0011 | 0.637 |
| 77 | 5.68 | 0.0956 | 0.3034 | 0.6157 | 0.0003 | 0.524 |
| 78 | 5.74 | 0.0867 | 0.2722 | 0.5539 | 0.0008 | 0.583 |
| 79 | 5.87 | 0.0700 | 0.2279 | 0.4654 | 0.0021 | 0.692 |
| 80 | 5.88 | 0.0574 | 0.1977 | 0.4114 | 0.0017 | 0.798 |
| 81 | 6.00 | 0.0895 | 0.2711 | 0.5471 | 0.0012 | 0.584 |
| 82 | 6.08 | 0.1465 | 0.4277 | 0.8590 | 0.0011 | 0.371 |
| 83 | 6.10 | 0.0837 | 0.2677 | 0.5436 | 0.0010 | 0.592 |
| 84 | 6.15 | 0.1300 | 0.3895 | 0.7854 | 0.0006 | 0.408 |
| 85 | 6.23 | 0.1161 | 0.3469 | 0.6984 | 0.0010 | 0.457 |
| 86 | 6.31 | 0.1105 | 0.3576 | 0.7280 | 0.0006 | 0.444 |
| 87 | 6.41 | 0.1027 | 0.3092 | 0.6259 | 0.0009 | 0.513 |
| 88 | 6.47 | 0.1141 | 0.3441 | 0.6930 | 0.0011 | 0.461 |
| 89 | 6.59 | 0.0985 | 0.3021 | 0.6116 | 0.0005 | 0.526 |
| 90 | 6.77 | 0.0944 | 0.3078 | 0.6279 | 0.0010 | 0.515 |
| 91 | 6.79 | 0.0867 | 0.2584 | 0.5209 | 0.0009 | 0.614 |
| 92 | 6.81 | 0.1093 | 0.3258 | 0.6559 | 0.0017 | 0.486 |
| 93 | 7.06 | 0.1234 | 0.3667 | 0.7382 | 0.0016 | 0.432 |
| 94 | 7.11 | 0.1005 | 0.2943 | 0.5918 | 0.0041 | 0.533 |
| 95 | 7.21 | 0.1262 | 0.3681 | 0.7382 | 0.0018 | 0.430 |
| 96 | 7.32 | 0.1466 | 0.4228 | 0.8474 | 0.0005 | 0.376 |
| 97 | 7.34 | 0.0981 | 0.2933 | 0.5914 | 0.0002 | 0.542 |
| 98 | 7.35 | 0.0950 | 0.2854 | 0.5751 | 0.0001 | 0.557 |
| 99 | 7.45 | 0.1168 | 0.3361 | 0.6748 | 0.0021 | 0.471 |
| 100 | 7.75 | 0.1225 | 0.3630 | 0.7326 | 0.0016 | 0.437 |
| 101 | 7.79 | 0.1367 | 0.3759 | 0.7515 | 0.0008 | 0.422 |
| 102 | 8.32 | 0.1937 | 0.5174 | 1.0285 | 0.0012 | 0.307 |
| 103 | 8.94 | 0.1740 | 0.4613 | 0.9130 | 0.0011 | 0.344 |
| 104 | 9.25 | 0.1706 | 0.4272 | 0.8389 | 0.0008 | 0.372 |
| 105 | 10.02 | 0.1949 | 0.4759 | 0.9339 | 0.0004 | 0.334 |
| 106 | 10.49 | 0.1422 | 0.3377 | 0.6594 | 0.0002 | 0.471 |
| 107 | 10.71 | 0.0977 | 0.3463 | 0.7256 | 0.0000 | 0.460 |
| 108 | 10.78 | 0.0675 | 0.2288 | 0.4764 | 0.0015 | 0.691 |
| 109 | 10.79 | 0.0534 | 0.1318 | 0.2599 | 0.0010 | 1.20 |
| 110 | 11.15 | 0.0809 | 0.2081 | 0.4154 | 0.0015 | 0.759 |
| 111 | 11.31 | 0.0504 | 0.1190 | 0.2342 | 0.0065 | 1.27 |
| 112 | 11.46 | 0.0882 | 0.2819 | 0.5837 | 0.0029 | 0.559 |
| 113 | 11.53 | 0.0574 | 0.1477 | 0.2955 | 0.0070 | 1.03 |
| 114 | 11.55 | 0.0553 | 0.1287 | 0.2525 | 0.0108 | 1.14 |
| 115 | 11.62 | 0.0836 | 0.1911 | 0.3749 | 0.0045 | 0.814 |
| 116 | 11.65 | 0.0700 | 0.1940 | 0.3935 | 0.0094 | 0.782 |
| 117 | 11.69 | 0.0839 | 0.2002 | 0.3944 | 0.0010 | 0.791 |
| 118 | 11.70 | 0.0538 | 0.1238 | 0.2424 | 0.0028 | 1.26 |
| 119 | 11.82 | 0.0574 | 0.1603 | 0.3251 | 0.0037 | 0.970 |
| 120 | 11.85 | 0.1377 | 0.3023 | 0.5856 | 0.0070 | 0.515 |
| 121 | 11.88 | 0.0813 | 0.1864 | 0.3636 | 0.0062 | 0.827 |
| 122 | 12.02 | 0.0791 | 0.1980 | 0.3921 | 0.0080 | 0.773 |
| 123 | 12.03 | 0.0892 | 0.3751 | 0.8080 | 0.0068 | 0.417 |
| 124 | 12.09 | 0.1227 | 0.3169 | 0.6313 | 0.0019 | 0.499 |
| 125 | 12.14 | 0.0874 | 0.2612 | 0.5341 | 0.0080 | 0.591 |
| 126 | 12.28 | 0.0836 | 0.1941 | 0.3795 | 0.0025 | 0.810 |
| 127 | 12.32 | 0.0936 | 0.3133 | 0.6516 | 0.0012 | 0.506 |
| 128 | 13.42 | 0.0500 | 0.1084 | 0.2094 | 0.0035 | 1.42 |
| 129 | 13.46 | 0.0230 | 0.0547 | 0.1076 | 0.0221 | 2.07 |
| 130 | 13.48 | 0.0335 | 0.0773 | 0.1509 | 0.0437 | 1.32 |
| 131 | 13.66 | 0.0435 | 0.0966 | 0.1880 | 0.0213 | 1.35 |
| 132 | 13.70 | 0.0325 | 0.0755 | 0.1486 | 0.0199 | 1.67 |
| 133 | 13.77 | 0.0296 | 0.0679 | 0.1318 | 0.0177 | 1.86 |
| 134 | 13.87 | 0.0598 | 0.1805 | 0.3853 | 0.0190 | 0.798 |
| 135 | 13.91 | 0.0685 | 0.1699 | 0.3443 | 0.0395 | 0.760 |
| 136 | 15.85 | 0.4668 | 0.8982 | 1.6785 | 0.0028 | 0.177 |
| 137 | 16.85 | 0.3374 | 0.6391 | 1.1902 | 0.0058 | 0.247 |
| 138 | 17.76 | 0.2866 | 0.5279 | 0.9797 | 0.0001 | 0.301 |
| 139 | 21.35 | 0.0488 | 0.1627 | 0.3378 | 0.0000 | 0.978 |
| 140 | 21.40 | 0.0520 | 0.1662 | 0.3438 | 0.0493 | 0.738 |
| 141 | 21.66 | 0.1115 | 0.2305 | 0.4388 | 0.0009 | 0.688 |
| 142 | 21.74 | 0.1845 | 0.3198 | 0.5824 | 0.0203 | 0.468 |
| 143 | 22.08 | 0.0737 | 0.2056 | 0.4133 | 0.0000 | 0.774 |
| 144 | 22.33 | 0.1107 | 0.2296 | 0.4358 | 0.0386 | 0.594 |
| 145 | 22.45 | 0.0437 | 0.1049 | 0.2060 | 0.0214 | 1.26 |
| 146 | 22.49 | 0.0392 | 0.1411 | 0.2968 | 0.0063 | 1.08 |
| 147 | 22.62 | 0.0461 | 0.1480 | 0.3057 | 0.0151 | 0.976 |
| 148 | 22.88 | 0.0459 | 0.1314 | 0.2653 | 0.0208 | 1.05 |
| 149 | 23.00 | 0.0401 | 0.1054 | 0.2084 | 0.0063 | 1.43 |
| 150 | 23.20 | 0.0530 | 0.1273 | 0.2485 | 0.0052 | 1.20 |
| 151 | 23.23 | 0.0487 | 0.1298 | 0.2578 | 0.0079 | 1.16 |
| 152 | 23.26 | 0.0442 | 0.1116 | 0.2192 | 0.0273 | 1.15 |
| 153 | 23.28 | 0.0448 | 0.1084 | 0.2110 | 0.0390 | 1.08 |
| 154 | 23.44 | 0.0453 | 0.1155 | 0.2262 | 0.0128 | 1.24 |
| 155 | 24.42 | 0.0565 | 0.1214 | 0.2276 | 0.0000 | 1.31 |
| 156 | 24.74 | 0.1152 | 0.2506 | 0.4700 | 0.0088 | 0.613 |
| 157 | 24.86 | 0.0706 | 0.1537 | 0.2882 | 0.0074 | 0.988 |
| 158 | 25.13 | 0.0596 | 0.1249 | 0.2324 | 0.0131 | 1.15 |
| 159 | 25.24 | 0.0762 | 0.1619 | 0.3021 | 0.0253 | 0.850 |
| 160 | 25.31 | 0.0622 | 0.1211 | 0.2218 | 0.0056 | 1.26 |
| 161 | 25.31 | 0.0900 | 0.1864 | 0.3457 | 0.0068 | 0.824 |
| 162 | 25.42 | 0.0552 | 0.1046 | 0.1905 | 0.0234 | 1.24 |

Over the whole mesh at 300 K, with the branches numbered by frequency and the means weighted by heat capacity:

| Branch | Mean THz | Heat capacity (kJ/(m³ K)) | Mean speed (km/s) | Mean width (THz) | Particle conductivity (mW/(m K)) |
| --- | --- | --- | --- | --- | --- |
| 1 | 0.90 | 14.2 | 1.244 | 0.0260 | 86.6 |
| 2 | 1.00 | 14.2 | 1.201 | 0.0319 | 91.1 |
| 3 | 1.19 | 14.2 | 0.898 | 0.0651 | 46.4 |
| 4 | 1.28 | 14.4 | 0.648 | 0.0699 | 10.0 |
| 5 | 1.41 | 14.4 | 0.572 | 0.0665 | 4.9 |
| 6 | 1.47 | 14.4 | 0.603 | 0.0657 | 7.3 |
| 7 | 1.57 | 14.4 | 0.485 | 0.0806 | 2.9 |
| 8 | 1.62 | 14.4 | 0.406 | 0.0988 | 2.2 |
| 9 | 1.71 | 14.3 | 0.406 | 0.0799 | 2.0 |
| 10 | 1.76 | 14.3 | 0.296 | 0.0793 | 1.1 |
| 11 | 1.83 | 14.3 | 0.396 | 0.0783 | 1.9 |
| 12 | 1.87 | 14.3 | 0.338 | 0.0837 | 1.5 |
| 13 | 1.95 | 14.3 | 0.273 | 0.0846 | 0.8 |
| 14 | 1.99 | 14.3 | 0.329 | 0.0863 | 1.4 |
| 15 | 2.05 | 14.3 | 0.305 | 0.0837 | 1.1 |
| 16 | 2.09 | 14.3 | 0.259 | 0.0850 | 0.8 |
| 17 | 2.15 | 14.3 | 0.307 | 0.0839 | 1.2 |
| 18 | 2.21 | 14.3 | 0.274 | 0.0844 | 1.0 |
| 19 | 2.26 | 14.3 | 0.315 | 0.0879 | 1.0 |
| 20 | 2.31 | 14.3 | 0.307 | 0.0902 | 1.1 |
| 21 | 2.36 | 14.3 | 0.253 | 0.0937 | 0.7 |
| 22 | 2.39 | 14.3 | 0.257 | 0.0906 | 0.8 |
| 23 | 2.45 | 14.3 | 0.261 | 0.0965 | 0.7 |
| 24 | 2.48 | 14.3 | 0.285 | 0.1016 | 0.8 |
| 25 | 2.55 | 14.2 | 0.262 | 0.1030 | 0.6 |
| 26 | 2.58 | 14.2 | 0.230 | 0.1072 | 0.5 |
| 27 | 2.65 | 14.2 | 0.279 | 0.1081 | 0.7 |
| 28 | 2.69 | 14.2 | 0.328 | 0.1133 | 0.9 |
| 29 | 2.73 | 14.2 | 0.290 | 0.1178 | 0.7 |
| 30 | 2.78 | 14.2 | 0.199 | 0.1149 | 0.3 |
| 31 | 2.84 | 14.2 | 0.280 | 0.1227 | 0.6 |
| 32 | 2.88 | 14.2 | 0.287 | 0.1275 | 0.6 |
| 33 | 2.96 | 14.2 | 0.244 | 0.1205 | 0.5 |
| 34 | 3.00 | 14.2 | 0.262 | 0.1336 | 0.6 |
| 35 | 3.09 | 14.1 | 0.242 | 0.1554 | 0.4 |
| 36 | 3.13 | 14.1 | 0.275 | 0.1523 | 0.5 |
| 37 | 3.18 | 14.1 | 0.254 | 0.1612 | 0.4 |
| 38 | 3.22 | 14.1 | 0.252 | 0.1548 | 0.4 |
| 39 | 3.28 | 14.1 | 0.296 | 0.1547 | 0.6 |
| 40 | 3.32 | 14.1 | 0.334 | 0.1452 | 0.7 |
| 41 | 3.38 | 14.1 | 0.296 | 0.1563 | 0.5 |
| 42 | 3.42 | 14.1 | 0.326 | 0.1507 | 0.7 |
| 43 | 3.49 | 14.1 | 0.333 | 0.1547 | 0.7 |
| 44 | 3.53 | 14.1 | 0.364 | 0.1464 | 0.8 |
| 45 | 3.60 | 14.0 | 0.358 | 0.1623 | 0.7 |
| 46 | 3.64 | 14.0 | 0.428 | 0.1681 | 1.1 |
| 47 | 3.70 | 14.0 | 0.398 | 0.1701 | 1.2 |
| 48 | 3.74 | 14.0 | 0.455 | 0.1720 | 1.2 |
| 49 | 3.80 | 14.0 | 0.364 | 0.1980 | 0.7 |
| 50 | 3.85 | 14.0 | 0.292 | 0.2035 | 0.4 |
| 51 | 3.91 | 14.0 | 0.403 | 0.1996 | 0.9 |
| 52 | 3.96 | 14.0 | 0.348 | 0.1984 | 0.6 |
| 53 | 4.04 | 13.9 | 0.494 | 0.1880 | 1.9 |
| 54 | 4.11 | 13.9 | 0.318 | 0.2090 | 0.6 |
| 55 | 4.18 | 13.9 | 0.360 | 0.2037 | 0.6 |
| 56 | 4.22 | 13.9 | 0.357 | 0.1898 | 0.7 |
| 57 | 4.30 | 13.9 | 0.307 | 0.1945 | 0.5 |
| 58 | 4.34 | 13.9 | 0.288 | 0.1934 | 0.4 |
| 59 | 4.41 | 13.9 | 0.282 | 0.2100 | 0.4 |
| 60 | 4.45 | 13.8 | 0.325 | 0.2099 | 0.4 |
| 61 | 4.50 | 13.8 | 0.210 | 0.2082 | 0.2 |
| 62 | 4.54 | 13.8 | 0.269 | 0.2127 | 0.3 |
| 63 | 4.61 | 13.8 | 0.254 | 0.2227 | 0.3 |
| 64 | 4.65 | 13.8 | 0.307 | 0.2351 | 0.4 |
| 65 | 4.74 | 13.8 | 0.347 | 0.2319 | 0.5 |
| 66 | 4.79 | 13.8 | 0.424 | 0.2364 | 1.1 |
| 67 | 4.87 | 13.7 | 0.377 | 0.2365 | 0.5 |
| 68 | 4.92 | 13.7 | 0.264 | 0.2432 | 0.3 |
| 69 | 4.99 | 13.7 | 0.229 | 0.2454 | 0.2 |
| 70 | 5.04 | 13.7 | 0.298 | 0.2513 | 0.3 |
| 71 | 5.13 | 13.7 | 0.288 | 0.2718 | 0.3 |
| 72 | 5.19 | 13.6 | 0.283 | 0.2607 | 0.3 |
| 73 | 5.27 | 13.6 | 0.332 | 0.2792 | 0.4 |
| 74 | 5.33 | 13.6 | 0.326 | 0.2969 | 0.3 |
| 75 | 5.42 | 13.6 | 0.462 | 0.3062 | 0.8 |
| 76 | 5.47 | 13.6 | 0.498 | 0.2835 | 1.2 |
| 77 | 5.59 | 13.5 | 0.273 | 0.3111 | 0.2 |
| 78 | 5.66 | 13.5 | 0.335 | 0.2846 | 0.5 |
| 79 | 5.78 | 13.5 | 0.266 | 0.2863 | 0.2 |
| 80 | 5.84 | 13.4 | 0.212 | 0.2840 | 0.1 |
| 81 | 5.94 | 13.4 | 0.449 | 0.2972 | 0.6 |
| 82 | 5.98 | 13.4 | 0.320 | 0.3268 | 0.3 |
| 83 | 6.05 | 13.4 | 0.262 | 0.2844 | 0.2 |
| 84 | 6.11 | 13.3 | 0.377 | 0.3350 | 0.4 |
| 85 | 6.22 | 13.3 | 0.341 | 0.3252 | 0.3 |
| 86 | 6.28 | 13.3 | 0.287 | 0.3028 | 0.2 |
| 87 | 6.37 | 13.3 | 0.330 | 0.3279 | 0.3 |
| 88 | 6.44 | 13.2 | 0.392 | 0.3105 | 0.5 |
| 89 | 6.58 | 13.2 | 0.450 | 0.3158 | 0.6 |
| 90 | 6.66 | 13.1 | 0.494 | 0.3267 | 0.6 |
| 91 | 6.76 | 13.1 | 0.525 | 0.3271 | 0.8 |
| 92 | 6.84 | 13.1 | 0.494 | 0.3361 | 0.8 |
| 93 | 6.99 | 13.0 | 0.337 | 0.3422 | 0.4 |
| 94 | 7.02 | 13.0 | 0.426 | 0.3209 | 0.6 |
| 95 | 7.15 | 13.0 | 0.223 | 0.3278 | 0.1 |
| 96 | 7.24 | 12.9 | 0.303 | 0.3247 | 0.2 |
| 97 | 7.47 | 12.8 | 0.378 | 0.3768 | 0.3 |
| 98 | 7.51 | 12.8 | 0.252 | 0.3636 | 0.2 |
| 99 | 7.76 | 12.7 | 0.479 | 0.3830 | 0.6 |
| 100 | 7.90 | 12.7 | 0.735 | 0.4002 | 1.9 |
| 101 | 8.21 | 12.5 | 1.138 | 0.4286 | 3.3 |
| 102 | 8.49 | 12.4 | 1.192 | 0.4479 | 3.1 |
| 103 | 8.99 | 12.2 | 1.281 | 0.4335 | 3.2 |
| 104 | 9.25 | 12.1 | 1.393 | 0.4462 | 3.5 |
| 105 | 9.83 | 11.8 | 1.856 | 0.4630 | 6.4 |
| 106 | 10.18 | 11.6 | 1.145 | 0.4060 | 2.1 |
| 107 | 10.87 | 11.3 | 0.305 | 0.2184 | 0.4 |
| 108 | 10.96 | 11.2 | 0.293 | 0.1788 | 0.4 |
| 109 | 11.11 | 11.2 | 0.647 | 0.2148 | 1.6 |
| 110 | 11.23 | 11.1 | 0.157 | 0.1818 | 0.1 |
| 111 | 11.35 | 11.0 | 0.253 | 0.1689 | 0.3 |
| 112 | 11.49 | 11.0 | 0.214 | 0.1979 | 0.2 |
| 113 | 11.55 | 10.9 | 0.120 | 0.1744 | 0.1 |
| 114 | 11.58 | 10.9 | 0.124 | 0.1741 | 0.1 |
| 115 | 11.63 | 10.9 | 0.168 | 0.1962 | 0.1 |
| 116 | 11.66 | 10.9 | 0.156 | 0.2235 | 0.1 |
| 117 | 11.72 | 10.9 | 0.132 | 0.1965 | 0.1 |
| 118 | 11.76 | 10.8 | 0.153 | 0.2110 | 0.1 |
| 119 | 11.84 | 10.8 | 0.215 | 0.2076 | 0.2 |
| 120 | 11.88 | 10.8 | 0.197 | 0.2258 | 0.1 |
| 121 | 11.96 | 10.7 | 0.192 | 0.2216 | 0.1 |
| 122 | 12.01 | 10.7 | 0.131 | 0.2304 | 0.1 |
| 123 | 12.07 | 10.7 | 0.245 | 0.2423 | 0.2 |
| 124 | 12.14 | 10.6 | 0.259 | 0.2758 | 0.2 |
| 125 | 12.22 | 10.6 | 0.173 | 0.2216 | 0.1 |
| 126 | 12.29 | 10.6 | 0.223 | 0.2188 | 0.2 |
| 127 | 13.28 | 10.0 | 1.257 | 0.1898 | 7.6 |
| 128 | 13.47 | 9.9 | 0.143 | 0.1237 | 0.1 |
| 129 | 13.54 | 9.9 | 0.277 | 0.1141 | 0.4 |
| 130 | 13.63 | 9.9 | 0.329 | 0.1137 | 1.0 |
| 131 | 13.72 | 9.8 | 0.210 | 0.1246 | 0.2 |
| 132 | 13.76 | 9.8 | 0.188 | 0.1112 | 0.3 |
| 133 | 13.88 | 9.7 | 0.382 | 0.1834 | 1.1 |
| 134 | 13.92 | 9.7 | 0.159 | 0.1929 | 0.1 |
| 135 | 14.83 | 9.2 | 3.643 | 0.3905 | 19.6 |
| 136 | 15.83 | 8.7 | 2.626 | 0.7361 | 5.2 |
| 137 | 16.79 | 8.2 | 1.910 | 0.8474 | 2.1 |
| 138 | 17.30 | 7.9 | 1.805 | 0.7875 | 2.0 |
| 139 | 21.43 | 5.9 | 0.343 | 0.2139 | 0.2 |
| 140 | 21.49 | 5.9 | 0.464 | 0.2233 | 0.4 |
| 141 | 21.78 | 5.7 | 0.603 | 0.2865 | 0.7 |
| 142 | 21.84 | 5.7 | 0.419 | 0.3127 | 0.8 |
| 143 | 22.26 | 5.5 | 0.459 | 0.1573 | 0.5 |
| 144 | 22.35 | 5.5 | 0.407 | 0.1799 | 0.4 |
| 145 | 22.50 | 5.4 | 0.487 | 0.1285 | 0.9 |
| 146 | 22.57 | 5.4 | 0.513 | 0.1388 | 0.7 |
| 147 | 22.75 | 5.3 | 0.559 | 0.1418 | 1.0 |
| 148 | 22.90 | 5.2 | 0.382 | 0.1383 | 0.4 |
| 149 | 23.07 | 5.2 | 0.363 | 0.1399 | 0.3 |
| 150 | 23.13 | 5.1 | 0.382 | 0.1384 | 0.3 |
| 151 | 23.30 | 5.1 | 0.244 | 0.1442 | 0.1 |
| 152 | 23.34 | 5.0 | 0.378 | 0.1449 | 0.3 |
| 153 | 23.53 | 5.0 | 0.502 | 0.1429 | 1.0 |
| 154 | 23.61 | 4.9 | 0.834 | 0.1662 | 1.8 |
| 155 | 24.71 | 4.5 | 0.633 | 0.1851 | 0.6 |
| 156 | 24.85 | 4.4 | 0.404 | 0.2158 | 0.2 |
| 157 | 24.98 | 4.4 | 0.387 | 0.1853 | 0.3 |
| 158 | 25.09 | 4.4 | 0.214 | 0.1699 | 0.1 |
| 159 | 25.20 | 4.3 | 0.214 | 0.1831 | 0.1 |
| 160 | 25.23 | 4.3 | 0.227 | 0.1979 | 0.1 |
| 161 | 25.34 | 4.3 | 0.135 | 0.1996 | 0.1 |
| 162 | 25.46 | 4.2 | 0.382 | 0.1288 | 0.3 |

The heat capacity comes to 1.91 MJ/(m³ K), and the last column to 0.389 W/(m K). The mean mode moves at 0.43 km/s and has a width of 0.21 THz, against a mean spacing between branches of 25.64/162 = 0.16 THz. Weighted by the particle conductivity, the median speed is 1.80 km/s, the median lifetime 5.9 ps and the median mean free path 9.5 nm.

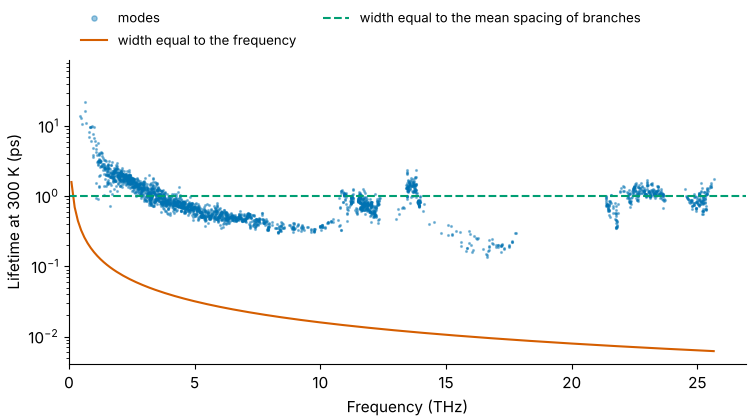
The lifetimes at 300 K of 2,500 modes of S2, picked at random from the mesh's distinct wave vectors. Modes below the dashed line overlap their neighbours, as do some above it where branches crowd. Below the solid line a mode would hardly oscillate, and none of those drawn lies there.

#### The conductivity

Conductivities are in W/(m K). x, y and z are the Cartesian axes in which the conventional cell's unit vectors are a = (1.000, 0.000, 0.000), b = (0.000, 1.000, 0.000), c = (−0.326, 0.000, 0.945).

| T (K) | xx | yy | zz | yz | xz | xy | Mean as particles | Mean between branches | Mean in total | Width ÷ frequency, capped at 100%, mean by heat capacity |
| --- | --- | --- | --- | --- | --- | --- | --- | --- | --- | --- |
| 50 | 4.130 | 2.967 | 1.387 | 0.000 | 0.186 | 0.000 | 2.729 | 0.099 | 2.828 | 0.5% |
| 100 | 1.752 | 1.404 | 0.655 | 0.000 | 0.089 | 0.000 | 1.060 | 0.211 | 1.270 | 1.4% |
| 150 | 1.317 | 1.108 | 0.523 | 0.000 | 0.068 | 0.000 | 0.704 | 0.279 | 0.983 | 2.1% |
| 200 | 1.147 | 0.985 | 0.479 | 0.000 | 0.059 | 0.000 | 0.547 | 0.324 | 0.871 | 2.7% |
| 300 | 0.987 | 0.861 | 0.454 | 0.000 | 0.052 | 0.000 | 0.389 | 0.378 | 0.767 | 3.9% |
| 400 | 0.899 | 0.791 | 0.448 | 0.000 | 0.050 | 0.000 | 0.304 | 0.408 | 0.713 | 5.1% |
| 500 | 0.840 | 0.745 | 0.447 | 0.000 | 0.048 | 0.000 | 0.249 | 0.428 | 0.677 | 6.2% |
| 600 | 0.797 | 0.712 | 0.448 | 0.000 | 0.047 | 0.000 | 0.211 | 0.441 | 0.652 | 7.3% |
| 750 | 0.752 | 0.678 | 0.450 | 0.000 | 0.046 | 0.000 | 0.171 | 0.455 | 0.627 | 9.1% |
| 900 | 0.721 | 0.656 | 0.453 | 0.000 | 0.045 | 0.000 | 0.144 | 0.466 | 0.610 | 10.8% |

At 300 K the principal values are 0.448, 0.861 and 0.992, and the terms between branches give 49% of the mean. From 300 to 600 K the mean goes as T to the power −0.23, where particles with a classical heat capacity would give −1. The value at 50 K hangs on few modes, and is the least sure.

With the heat capacity C, the mean conductivity gives the diffusivity κ/C, which sets how fast a change of temperature spreads, and the effusivity √(κC), which sets how much heat a surface takes up.

| T (K) | κ (W/(m K)) | C (MJ/(m³ K)) | Diffusivity (mm²/s) | Effusivity (W √s/(m² K)) |
| --- | --- | --- | --- | --- |
| 100 | 1.27 | 1.11 | 1.15 | 1190 |
| 300 | 0.767 | 1.91 | 0.402 | 1210 |
| 600 | 0.652 | 2.20 | 0.297 | 1200 |

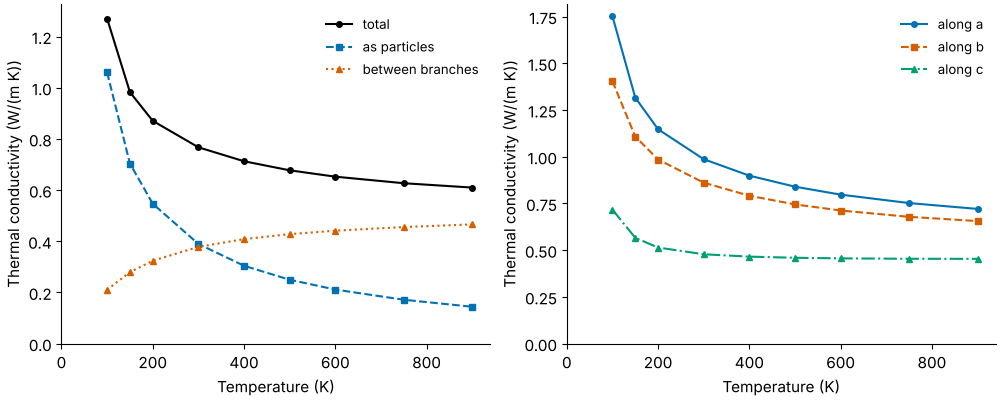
The lattice's thermal conductivity of S2, from the first run (on a mesh, with Lorentzian lines), as the mean over directions with its two parts (left), and in total along the conventional cell's axes (right).

#### Which phonons carry it

| Frequency (THz) | Particle conductivity at 300 K (mW/(m K)) |
| --- | --- |
| 0.00 to 1.28 | 231.9 |
| 1.28 to 2.57 | 37.8 |
| 2.57 to 3.85 | 15.9 |
| 3.85 to 5.13 | 11.7 |
| 5.13 to 6.41 | 6.6 |
| 6.41 to 7.70 | 5.1 |
| 7.70 to 8.98 | 10.3 |
| 8.98 to 10.26 | 12.3 |
| 10.26 to 11.54 | 4.6 |
| 11.54 to 12.83 | 4.0 |
| 12.83 to 14.11 | 11.6 |
| 14.11 to 15.39 | 15.6 |
| 15.39 to 16.68 | 7.0 |
| 16.68 to 17.96 | 3.2 |
| 17.96 to 19.24 | 0.0 |
| 19.24 to 20.52 | 0.0 |
| 20.52 to 21.81 | 1.2 |
| 21.81 to 23.09 | 5.0 |
| 23.09 to 24.37 | 3.7 |
| 24.37 to 25.65 | 1.8 |

| Mean free path up to (nm) | Share of the particle conductivity |
| --- | --- |
| 0.12 | 0.3% |
| 0.24 | 2.3% |
| 0.48 | 9.6% |
| 0.96 | 22.3% |
| 1.9 | 33.2% |
| 3.9 | 41.9% |
| 7.7 | 45.2% |
| 15 | 59.0% |
| 31 | 90.9% |

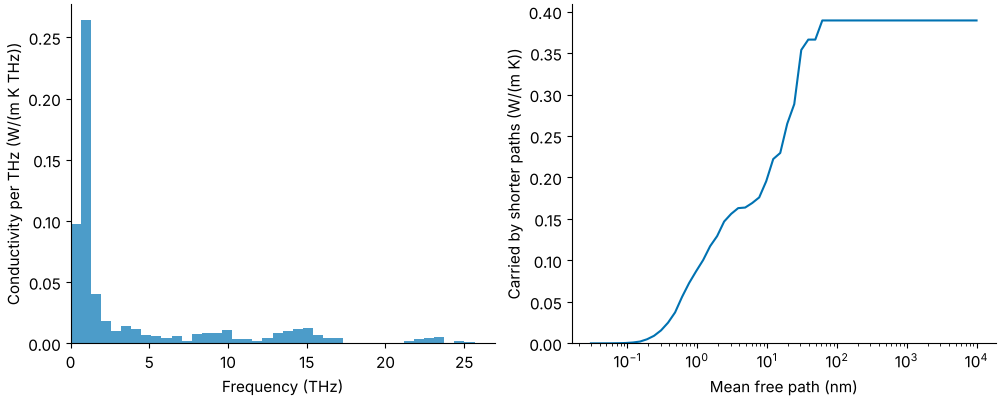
Which phonons of S2 carry the particle part of the conductivity at 300 K, by frequency (left) and accumulated over mean free path (right). Half of it comes from under 1.0 THz, and half from paths shorter than 9.5 nm.

Walls a distance L apart add a rate of about v/L to each mode. This is the mean conductivity with them, taking the terms between branches as unchanged, beside that of an isotopically pure crystal.

| T (K) | Large crystal | L = 10 nm | L = 30 nm | L = 100 nm | L = 1,000 nm | No isotopes |
| --- | --- | --- | --- | --- | --- | --- |
| 100 | 1.27 | 0.517 | 0.693 | 0.926 | 1.21 | 1.27 |
| 300 | 0.767 | 0.603 | 0.669 | 0.724 | 0.762 | 0.770 |
| 600 | 0.652 | 0.592 | 0.621 | 0.641 | 0.651 | 0.654 |

#### Convergence

At 300 K, as means over directions in W/(m K):

| Run | Wave vectors | Range of the constants (Å) | As particles | Between branches | Total |
| --- | --- | --- | --- | --- | --- |
| Main | 60 | 5.83 | 0.389 | 0.378 | 0.767 |
| Coarser mesh | 36 | 5.83 | 0.344 | 0.373 | 0.717 |
| Coarser mesh and shorter range | 36 | 4.78 | 0.342 | 0.373 | 0.715 |

The runs' differences give an error bar on the mean at 300 K. Where the finer mesh gives more, what a mesh misses is taken to go as its spacing.

| Source | Arithmetic | Change (W/(m K)) |
| --- | --- | --- |
| Mesh, carried on to an endless one | (0.767 − 0.717)/(∛(60/36) − 1) | 0.269 |
| Range of the constants | 0.715 − 0.717 | −0.002 |

The root of the sum of their squares is 0.269 W/(m K).

A finite mesh misses the longest sound waves, and relaxation times treat collisions that keep the crystal momentum as if they resisted the flow. Both tend to make the value too low, and leaving out four-phonon scattering and defects makes it too high.

### The polymorph's values

At 300 K the mean is 0.8 ± 0.3 W/(m K). That bar is the mean's alone, and covers the mesh and the range of the third-order constants, but those constants weren't tested against DFT for S2. It doesn't cover the harmonic supercell's size, four-phonon scattering, the shift of frequencies with temperature or defects, which may matter more.

At 300 K S2 conducts 0.987, 0.861 and 0.478 W/(m K) along its conventional axes a, b and c. Half of its particle part comes from mean free paths under 9.5 nm, and grains of 30 nm would bring the mean down to 0.669 W/(m K).

A screw axis or glide plane pairs bands on the zone's faces. Where the mesh has points there, their heat can be counted as coherence, so that share may be too high and the particle part too low. The total is hardly affected, but the figures for grains and free paths rest on the particle part. This is the lattice's part alone. If it is a metal, as in the DFT that relaxed it, the electrons carry heat too and scatter the phonons, and both are left out. The potential has no spins, so magnetic order, its heat capacity and its coupling to the lattice are left out. In S2 40% of the rms force at 600 K isn't harmonic, so its values at that temperature and above are rough. No separate long-range electric term is added to the phonons, so the splitting of longitudinal from transverse optical modes is missing at Γ and rough near it. The values are for a perfect crystal, and assume that the phase survives at each temperature.



## Powder patterns and thermal motion of polymorph S2

DFT here is VASP in r²SCAN+rVV10.

The phonons here are calculated in the learned interatomic potential that was used for the structure search.

A powder pattern is how a laboratory would recognise the phase. The lines' places follow from the cell by Bragg's law, λ = 2d sin θ, and their strengths from the structure factor F = Σ f·exp(−2π² g·U·g)·exp(2πi g·r), summed over the atoms. Here g is the reciprocal vector of length 1/d, r an atom's place, U its tensor of mean square displacements, and f its scattering strength. For X-rays f starts at the atomic number and falls with sin θ/λ, and for neutrons it's a fixed length, which doesn't grow with the atomic number. Both come from standard tables for neutral, natural atoms. The wavelength is set to λ = 1.5406 Å (copper Kα₁) throughout.

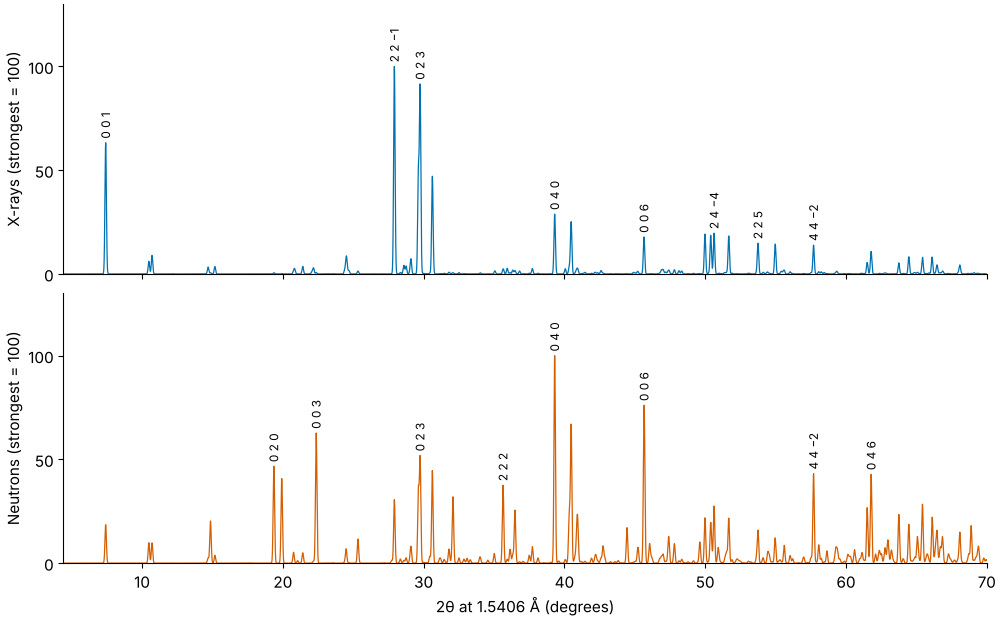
The calculated powder pattern of S2, for X-rays (top) and neutrons (bottom). Lines are given a full width of 0.12°, and some strong peaks are labelled, in the conventional cell of S2, by the reflection that adds the most at their top.

### Polymorph S2

DFT's static cell, in P2_1, has a = 8.858, b = 9.124 and c = 12.535 Å, with α = 90.0°, β = 108.8° and γ = 90.0°. The thermal strain comes from the learned potential's phonons in twelve strained cells. To first order it is the elastic compliance times Σ E·γ/V, where E is a mode's energy with its zero-point part, γ its Grüneisen tensor and V the volume. At 300 K that gives 0.60%, 0.40% and 0.44% along a, b and c. The cell then has a = 8.912, b = 9.161 and c = 12.590 Å, with α = 90.0°, β = 108.9° and γ = 90.0°, which is 1.4% larger in volume. The fractional coordinates are left as DFT's.

#### Thermal motion

An atom of mass m has U = Σ E·e·e*/(m·ω²), averaged over the mesh's wave vectors and summed over the branches, where E is a mode's energy with its zero-point part and e the atom's part of its eigenvector. These come from the learned potential's harmonic phonons, on a mesh of 8×8×6. A finite mesh misses a little of the longest waves' motion. At 300 K the distinct sites have the following, in Å², with B = 8π²U for the mean.

| Element and Wyckoff letter | x | y | z | Least U | Middle | Greatest | Mean U | B |
| --- | --- | --- | --- | --- | --- | --- | --- | --- |
| O a | 0.9541 | 0.0971 | 0.4903 | 0.0061 | 0.0134 | 0.0165 | 0.0120 | 0.95 |
| O a | 0.5322 | 0.0969 | 0.4969 | 0.0056 | 0.0129 | 0.0163 | 0.0116 | 0.92 |
| O a | 0.9689 | 0.8574 | 0.3043 | 0.0080 | 0.0137 | 0.0238 | 0.0152 | 1.20 |
| O a | 0.9828 | 0.3649 | 0.3061 | 0.0083 | 0.0131 | 0.0284 | 0.0166 | 1.31 |
| O a | 0.3902 | 0.8574 | 0.3005 | 0.0072 | 0.0219 | 0.0244 | 0.0178 | 1.41 |
| O a | 0.3834 | 0.3754 | 0.3014 | 0.0073 | 0.0196 | 0.0217 | 0.0162 | 1.28 |
| O a | 0.8713 | 0.8580 | 0.8824 | 0.0086 | 0.0149 | 0.0269 | 0.0168 | 1.33 |
| O a | 0.6744 | 0.3308 | 0.2173 | 0.0105 | 0.0151 | 0.0343 | 0.0200 | 1.58 |
| O a | 0.3378 | 0.3332 | 0.8004 | 0.0101 | 0.0165 | 0.0258 | 0.0175 | 1.38 |
| O a | 0.1270 | 0.8581 | 0.1229 | 0.0082 | 0.0153 | 0.0275 | 0.0170 | 1.34 |
| O a | 0.8736 | 0.1406 | 0.1747 | 0.0085 | 0.0170 | 0.0183 | 0.0146 | 1.15 |
| O a | 0.3288 | 0.1404 | 0.1747 | 0.0090 | 0.0215 | 0.0296 | 0.0200 | 1.58 |
| O a | 0.3253 | 0.6413 | 0.1567 | 0.0092 | 0.0210 | 0.0261 | 0.0187 | 1.48 |
| O a | 0.8659 | 0.6402 | 0.1644 | 0.0088 | 0.0175 | 0.0211 | 0.0158 | 1.25 |
| O a | 0.2557 | 0.8912 | 0.5089 | 0.0055 | 0.0147 | 0.0176 | 0.0126 | 0.99 |
| O a | 0.7402 | 0.8020 | 0.4797 | 0.0056 | 0.0140 | 0.0186 | 0.0127 | 1.00 |
| Se a | 0.6731 | 0.3277 | 0.8439 | 0.0068 | 0.0078 | 0.0096 | 0.0080 | 0.64 |
| Se a | 0.6710 | 0.8256 | 0.8394 | 0.0073 | 0.0082 | 0.0100 | 0.0085 | 0.67 |
| Se a | 0.1641 | 0.3243 | 0.8284 | 0.0073 | 0.0083 | 0.0100 | 0.0085 | 0.67 |
| Se a | 0.1597 | 0.8246 | 0.8211 | 0.0077 | 0.0080 | 0.0115 | 0.0091 | 0.72 |
| Ba a | 0.3400 | 0.5744 | 0.6752 | 0.0096 | 0.0112 | 0.0137 | 0.0115 | 0.91 |
| Ba a | 0.1770 | 0.0943 | 0.3434 | 0.0086 | 0.0098 | 0.0118 | 0.0101 | 0.80 |
| Ba a | 0.8267 | 0.1020 | 0.6658 | 0.0076 | 0.0111 | 0.0141 | 0.0109 | 0.86 |
| Ba a | 0.6412 | 0.5884 | 0.3198 | 0.0084 | 0.0117 | 0.0161 | 0.0121 | 0.95 |
| Ba a | 0.0019 | 0.5959 | 0.9971 | 0.0085 | 0.0090 | 0.0146 | 0.0107 | 0.84 |
| Eu a | 0.9991 | 0.3456 | 0.4992 | 0.0049 | 0.0056 | 0.0077 | 0.0061 | 0.48 |
| Eu a | 0.5006 | 0.8450 | 0.5008 | 0.0049 | 0.0050 | 0.0071 | 0.0057 | 0.45 |

| T (K) | Mean U of O | Mean U of Se | Mean U of Ba | Mean U of Eu |
| --- | --- | --- | --- | --- |
| 0 | 0.0045 | 0.0016 | 0.0016 | 0.0010 |
| 100 | 0.0069 | 0.0032 | 0.0039 | 0.0022 |
| 200 | 0.0112 | 0.0058 | 0.0074 | 0.0040 |
| 300 | 0.0159 | 0.0085 | 0.0111 | 0.0059 |
| 400 | 0.0208 | 0.0113 | 0.0147 | 0.0078 |
| 600 | 0.0307 | 0.0168 | 0.0220 | 0.0116 |
| 900 | 0.0457 | 0.0251 | 0.0329 | 0.0173 |

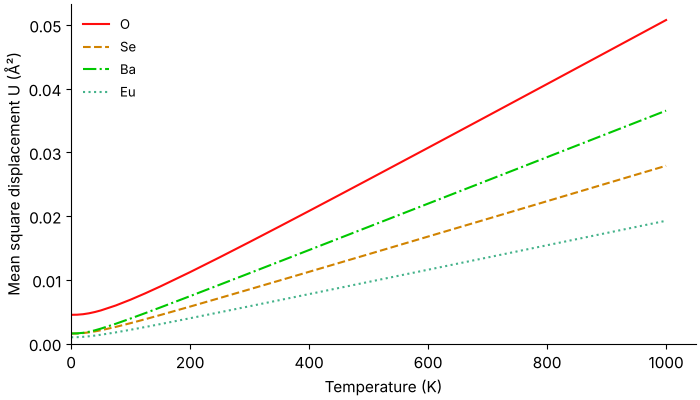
The harmonic mean square displacement along one direction in S2, averaged over directions and over each element's atoms. What remains at 0 K is zero-point motion.

#### The strongest X-ray line, worked through

For 2 2 −1, d = 3.1931 Å, so 2θ = 27.92° and sin θ/λ = 0.1566 per Å. Each element's sum is over its atoms in the calculated cell of 54, and holds their phases and thermal factors.

| Element | f (electrons) | Sum, real part | Imaginary part |
| --- | --- | --- | --- |
| O | 6.36 | −2.065 | −12.441 |
| Se | 28.87 | 4.575 | 6.392 |
| Ba | 47.41 | 3.998 | 8.787 |
| Eu | 54.76 | 1.443 | 3.688 |

Adding f times each sum gives |F| = 821.1 electrons. The line's strength is |F|² times the number of equivalent reflections, 4, times the Lorentz and polarisation factor (1 + cos²2θ)/(sin²θ·cos θ) = 31.5. Neutrons have the same form without the factor 1 + cos²2θ.

#### Lines

From 2θ = 3.1° to 70°, 208 distinct reflections reach 1% of the strongest for X-rays or for neutrons. These are the 150 strongest. Reflections that overlap are listed apart.

| h k l | d (Å) | 2θ (°) | Equivalents | X-ray F (electrons) | X-ray strength (strongest = 100) | Neutron F (fm) | Neutron strength (strongest = 100) |
| --- | --- | --- | --- | --- | --- | --- | --- |
| 0 0 1 | 11.9143 | 7.41 | 2 | 237.7 | 63.2 | 22.2 | 18.5 |
| 1 0 0 | 8.4334 | 10.48 | 2 | 104.7 | 6.1 | 22.9 | 9.9 |
| 1 0 −1 | 8.2560 | 10.71 | 2 | 129.7 | 9.0 | 23.3 | 9.8 |
| 1 0 1 | 6.0260 | 14.69 | 2 | 109.3 | 3.4 | 16.3 | 2.5 |
| 0 0 2 | 5.9572 | 14.86 | 2 | 46.6 | 0.6 | 46.5 | 20.3 |
| 1 0 −2 | 5.8350 | 15.17 | 2 | 116.5 | 3.6 | 20.5 | 3.8 |
| 0 2 0 | 4.5806 | 19.36 | 2 | 60.4 | 0.6 | 91.4 | 46.7 |
| 2 0 −1 | 4.4536 | 19.92 | 2 | 36.4 | 0.2 | 87.7 | 40.7 |
| 0 2 1 | 4.2755 | 20.76 | 4 | 65.7 | 1.2 | 23.1 | 5.2 |
| 1 0 2 | 4.2599 | 20.84 | 2 | 126.6 | 2.2 | 3.4 | 0.1 |
| 1 0 −3 | 4.1465 | 21.41 | 2 | 167.6 | 3.6 | 33.0 | 5.0 |
| 1 2 −1 | 4.0054 | 22.18 | 4 | 108.2 | 2.8 | 10.5 | 0.9 |
| 0 0 3 | 3.9714 | 22.37 | 2 | 75.8 | 0.7 | 121.9 | 62.7 |
| 0 2 2 | 3.6312 | 24.49 | 4 | 170.7 | 5.7 | 30.8 | 6.7 |
| 2 0 1 | 3.6237 | 24.55 | 2 | 202.9 | 4.0 | 3.6 | 0.0 |
| 2 0 −3 | 3.5128 | 25.33 | 2 | 124.8 | 1.4 | 59.2 | 11.6 |
| 2 2 −1 | 3.1931 | 27.92 | 4 | 821.1 | 100.0 | 74.4 | 30.6 |
| 1 0 −4 | 3.1460 | 28.35 | 2 | 100.0 | 0.7 | 27.3 | 2.0 |
| 1 2 2 | 3.1194 | 28.59 | 4 | 171.5 | 4.1 | 16.0 | 1.3 |
| 2 2 0 | 3.1024 | 28.75 | 4 | 165.5 | 3.8 | 22.4 | 2.6 |
| 2 2 −2 | 3.0665 | 29.10 | 4 | 228.2 | 7.1 | 38.7 | 7.7 |
| 2 0 2 | 3.0130 | 29.63 | 2 | 853.3 | 47.6 | 117.6 | 34.1 |
| 0 2 3 | 3.0007 | 29.75 | 4 | 828.8 | 89.0 | 101.0 | 49.9 |
| 3 0 −2 | 2.9346 | 30.44 | 2 | 78.8 | 0.4 | 37.2 | 3.2 |
| 2 0 −4 | 2.9175 | 30.62 | 2 | 879.4 | 47.1 | 138.7 | 44.6 |
| 1 3 0 | 2.8713 | 31.12 | 4 | 22.7 | 0.1 | 19.5 | 1.7 |
| 1 3 −1 | 2.8641 | 31.20 | 4 | 9.2 | 0.0 | 19.4 | 1.7 |
| 2 2 1 | 2.8420 | 31.45 | 4 | 54.5 | 0.3 | 19.8 | 1.7 |
| 3 0 0 | 2.8111 | 31.81 | 2 | 123.6 | 0.9 | 51.4 | 5.7 |
| 3 1 −2 | 2.7947 | 32.00 | 4 | 38.6 | 0.2 | 22.0 | 2.1 |
| 2 2 −3 | 2.7875 | 32.08 | 4 | 71.2 | 0.6 | 86.0 | 31.4 |
| 3 0 −3 | 2.7520 | 32.51 | 2 | 110.5 | 0.7 | 34.8 | 2.5 |
| 1 3 1 | 2.7239 | 32.85 | 4 | 27.1 | 0.1 | 21.2 | 1.8 |
| 1 3 −2 | 2.7056 | 33.08 | 4 | 18.2 | 0.0 | 24.2 | 2.3 |
| 3 1 −3 | 2.6356 | 33.99 | 4 | 45.0 | 0.2 | 24.4 | 2.3 |
| 1 0 4 | 2.5607 | 35.01 | 2 | 19.9 | 0.0 | 50.5 | 4.6 |
| 2 2 2 | 2.5173 | 35.64 | 4 | 148.0 | 1.9 | 99.5 | 34.6 |
| 1 0 −5 | 2.5157 | 35.66 | 2 | 35.2 | 0.1 | 39.6 | 2.7 |
| 0 2 4 | 2.4971 | 35.94 | 4 | 176.7 | 2.7 | 23.4 | 1.9 |
| 3 0 −4 | 2.4841 | 36.13 | 2 | 105.7 | 0.5 | 52.5 | 4.7 |
| 1 3 2 | 2.4819 | 36.16 | 4 | 28.2 | 0.1 | 25.5 | 2.2 |
| 3 2 −2 | 2.4710 | 36.33 | 4 | 144.7 | 1.8 | 34.4 | 4.0 |
| 2 2 −4 | 2.4607 | 36.48 | 4 | 138.4 | 1.6 | 82.8 | 23.0 |
| 3 2 0 | 2.3959 | 37.51 | 4 | 51.2 | 0.2 | 28.1 | 2.5 |
| 0 0 5 | 2.3829 | 37.72 | 2 | 258.5 | 2.6 | 71.0 | 8.0 |
| 3 2 −3 | 2.3590 | 38.12 | 4 | 65.1 | 0.3 | 26.0 | 2.1 |
| 0 4 0 | 2.2903 | 39.31 | 2 | 903.9 | 28.8 | 261.4 | 100.0 |
| 0 4 1 | 2.2491 | 40.06 | 4 | 193.5 | 2.5 | 24.8 | 1.7 |
| 1 2 4 | 2.2351 | 40.32 | 4 | 123.2 | 1.0 | 61.4 | 10.5 |
| 3 2 1 | 2.2330 | 40.36 | 4 | 195.2 | 2.5 | 71.1 | 14.1 |
| 4 0 −2 | 2.2268 | 40.48 | 2 | 869.5 | 25.0 | 217.8 | 65.9 |
| 1 3 3 | 2.2140 | 40.72 | 4 | 29.5 | 0.1 | 25.9 | 1.8 |
| 1 4 0 | 2.2103 | 40.79 | 4 | 93.2 | 0.6 | 26.5 | 1.9 |
| 1 4 −1 | 2.2070 | 40.86 | 4 | 116.6 | 0.9 | 34.3 | 3.2 |
| 1 2 −5 | 2.2050 | 40.89 | 4 | 123.4 | 1.0 | 56.9 | 8.8 |
| 2 2 3 | 2.2038 | 40.92 | 4 | 44.7 | 0.1 | 43.9 | 5.3 |
| 4 0 −1 | 2.2018 | 40.96 | 2 | 227.3 | 1.7 | 88.7 | 10.7 |
| 2 2 −5 | 2.1533 | 41.92 | 4 | 71.4 | 0.3 | 30.4 | 2.4 |
| 0 4 2 | 2.1378 | 42.24 | 4 | 52.3 | 0.2 | 33.6 | 2.9 |
| 1 0 5 | 2.1207 | 42.60 | 2 | 234.1 | 1.6 | 43.5 | 2.4 |
| 0 2 5 | 2.1139 | 42.74 | 4 | 84.9 | 0.4 | 56.4 | 8.0 |
| 4 0 0 | 2.1084 | 42.86 | 2 | 22.9 | 0.0 | 43.0 | 2.3 |
| 3 2 2 | 2.0371 | 44.44 | 4 | 42.5 | 0.1 | 46.0 | 5.0 |
| 2 4 −1 | 2.0368 | 44.44 | 4 | 7.2 | 0.0 | 71.8 | 12.1 |
| 1 4 −3 | 2.0048 | 45.19 | 4 | 139.7 | 1.0 | 38.7 | 3.4 |
| 2 4 −2 | 2.0027 | 45.24 | 4 | 76.8 | 0.3 | 27.9 | 1.8 |
| 4 2 −2 | 2.0027 | 45.24 | 4 | 41.4 | 0.1 | 38.6 | 3.4 |
| 0 0 6 | 1.9857 | 45.65 | 2 | 815.2 | 16.8 | 224.2 | 56.5 |
| 3 2 −5 | 1.9849 | 45.67 | 4 | 109.0 | 0.6 | 31.2 | 2.2 |
| 4 2 −1 | 1.9845 | 45.68 | 4 | 101.5 | 0.5 | 57.8 | 7.5 |
| 0 4 3 | 1.9840 | 45.69 | 4 | 33.7 | 0.1 | 79.1 | 14.0 |
| 4 0 1 | 1.9697 | 46.04 | 2 | 49.0 | 0.1 | 90.7 | 9.1 |
| 4 2 −3 | 1.9656 | 46.14 | 4 | 49.9 | 0.1 | 33.8 | 2.5 |
| 2 4 1 | 1.9360 | 46.89 | 4 | 200.9 | 1.9 | 38.4 | 3.2 |
| 2 2 4 | 1.9314 | 47.01 | 4 | 210.3 | 2.1 | 44.5 | 4.2 |
| 2 4 −3 | 1.9185 | 47.34 | 4 | 143.0 | 0.9 | 35.6 | 2.7 |
| 4 0 −5 | 1.9160 | 47.41 | 2 | 41.1 | 0.0 | 102.2 | 11.0 |
| 1 2 −6 | 1.9010 | 47.81 | 4 | 211.5 | 2.0 | 65.1 | 8.8 |
| 4 2 −4 | 1.8818 | 48.33 | 4 | 178.5 | 1.4 | 29.8 | 1.8 |
| 2 0 5 | 1.8359 | 49.62 | 2 | 55.9 | 0.1 | 102.0 | 10.1 |
| 2 4 2 | 1.8233 | 49.98 | 4 | 682.0 | 19.1 | 102.8 | 20.3 |
| 0 2 6 | 1.8219 | 50.02 | 4 | 44.1 | 0.1 | 31.5 | 1.9 |
| 4 2 1 | 1.8095 | 50.39 | 4 | 675.5 | 18.4 | 97.6 | 18.1 |
| 1 0 6 | 1.8070 | 50.47 | 2 | 68.5 | 0.1 | 53.2 | 2.7 |
| 2 4 −4 | 1.8015 | 50.63 | 4 | 699.6 | 19.5 | 120.1 | 27.2 |
| 2 0 −7 | 1.7921 | 50.91 | 2 | 25.9 | 0.0 | 84.2 | 6.6 |
| 3 4 0 | 1.7756 | 51.42 | 4 | 95.6 | 0.4 | 39.8 | 2.9 |
| 5 0 −3 | 1.7722 | 51.53 | 2 | 176.0 | 0.6 | 72.9 | 4.9 |
| 4 2 −5 | 1.7676 | 51.67 | 4 | 693.2 | 18.3 | 108.8 | 21.6 |
| 1 4 4 | 1.7071 | 53.65 | 4 | 56.2 | 0.1 | 39.8 | 2.7 |
| 2 2 5 | 1.7041 | 53.75 | 4 | 642.1 | 14.4 | 95.3 | 15.5 |
| 1 4 −5 | 1.6936 | 54.11 | 4 | 67.0 | 0.2 | 34.8 | 2.1 |
| 3 4 −4 | 1.6838 | 54.45 | 4 | 95.3 | 0.3 | 50.2 | 4.2 |
| 1 2 6 | 1.6809 | 54.55 | 4 | 86.6 | 0.3 | 46.5 | 3.6 |
| 2 4 −5 | 1.6698 | 54.94 | 4 | 180.9 | 1.1 | 45.6 | 3.4 |
| 2 2 −7 | 1.6689 | 54.97 | 4 | 637.9 | 13.5 | 74.5 | 9.2 |
| 0 4 5 | 1.6512 | 55.61 | 4 | 212.8 | 1.5 | 70.2 | 8.0 |
| 4 2 −6 | 1.6400 | 56.03 | 4 | 180.0 | 1.0 | 47.1 | 3.6 |
| 5 2 −1 | 1.6351 | 56.21 | 4 | 73.6 | 0.2 | 36.0 | 2.1 |
| 5 2 −4 | 1.6154 | 56.96 | 4 | 79.6 | 0.2 | 34.3 | 1.8 |
| 4 0 −7 | 1.6013 | 57.51 | 2 | 192.7 | 0.6 | 56.3 | 2.4 |
| 4 4 −2 | 1.5966 | 57.69 | 4 | 682.8 | 13.8 | 167.0 | 42.6 |
| 4 4 −1 | 1.5873 | 58.06 | 4 | 184.7 | 1.0 | 76.0 | 8.8 |
| 2 0 −8 | 1.5730 | 58.64 | 2 | 2.3 | 0.0 | 74.3 | 4.1 |
| 1 0 7 | 1.5727 | 58.65 | 2 | 80.1 | 0.1 | 48.6 | 1.8 |
| 5 0 −6 | 1.5577 | 59.27 | 2 | 143.0 | 0.3 | 71.6 | 3.8 |
| 3 5 −1 | 1.5576 | 59.28 | 4 | 23.6 | 0.0 | 38.7 | 2.2 |
| 3 5 −2 | 1.5542 | 59.42 | 4 | 54.0 | 0.1 | 40.3 | 2.4 |
| 5 3 −2 | 1.5383 | 60.10 | 4 | 52.6 | 0.1 | 35.3 | 1.8 |
| 3 5 0 | 1.5350 | 60.24 | 4 | 9.2 | 0.0 | 35.6 | 1.8 |
| 0 6 0 | 1.5269 | 60.60 | 2 | 76.7 | 0.1 | 92.0 | 6.0 |
| 0 6 1 | 1.5145 | 61.14 | 4 | 99.0 | 0.3 | 58.9 | 4.9 |
| 4 0 4 | 1.5065 | 61.50 | 2 | 658.2 | 5.6 | 196.2 | 26.7 |
| 5 3 −4 | 1.5028 | 61.67 | 4 | 4.8 | 0.0 | 38.2 | 2.0 |
| 0 4 6 | 1.5003 | 61.78 | 4 | 648.0 | 10.7 | 174.7 | 42.0 |
| 4 4 1 | 1.4934 | 62.10 | 4 | 30.8 | 0.0 | 56.3 | 4.3 |
| 2 2 −8 | 1.4877 | 62.37 | 4 | 90.3 | 0.2 | 55.2 | 4.1 |
| 6 0 −3 | 1.4845 | 62.52 | 2 | 38.0 | 0.0 | 79.9 | 4.3 |
| 0 6 2 | 1.4791 | 62.77 | 4 | 125.2 | 0.4 | 55.4 | 4.1 |
| 6 0 −2 | 1.4790 | 62.77 | 2 | 6.4 | 0.0 | 65.8 | 2.9 |
| 5 3 0 | 1.4764 | 62.90 | 4 | 26.8 | 0.0 | 37.9 | 1.9 |
| 5 2 −6 | 1.4748 | 62.97 | 4 | 14.5 | 0.0 | 83.7 | 9.4 |
| 4 4 −5 | 1.4696 | 63.22 | 4 | 33.1 | 0.0 | 66.2 | 5.8 |
| 4 0 −8 | 1.4587 | 63.75 | 2 | 669.5 | 5.3 | 184.5 | 22.4 |
| 3 2 −8 | 1.4576 | 63.80 | 4 | 32.7 | 0.0 | 36.6 | 1.8 |
| 2 6 −1 | 1.4443 | 64.46 | 4 | 598.1 | 8.3 | 120.0 | 18.7 |
| 2 6 0 | 1.4357 | 64.90 | 4 | 146.5 | 0.5 | 46.0 | 2.7 |
| 2 4 5 | 1.4325 | 65.06 | 4 | 39.8 | 0.0 | 81.6 | 8.5 |
| 2 6 −2 | 1.4320 | 65.08 | 4 | 168.2 | 0.6 | 47.3 | 2.9 |
| 4 2 4 | 1.4311 | 65.13 | 4 | 34.7 | 0.0 | 43.5 | 2.4 |
| 2 0 7 | 1.4264 | 65.37 | 2 | 114.0 | 0.1 | 64.9 | 2.7 |
| 0 6 3 | 1.4252 | 65.43 | 4 | 593.2 | 7.9 | 142.2 | 25.6 |
| 3 0 6 | 1.4200 | 65.70 | 2 | 69.5 | 0.1 | 54.2 | 1.8 |
| 1 4 6 | 1.4186 | 65.78 | 4 | 61.9 | 0.1 | 49.3 | 3.1 |
| 6 2 −3 | 1.4122 | 66.11 | 4 | 608.2 | 8.1 | 119.0 | 17.7 |
| 2 4 −7 | 1.4114 | 66.15 | 4 | 17.3 | 0.0 | 67.6 | 5.7 |
| 6 2 −2 | 1.4075 | 66.36 | 4 | 82.3 | 0.1 | 58.1 | 4.2 |
| 6 0 0 | 1.4056 | 66.46 | 2 | 613.7 | 4.1 | 151.5 | 14.2 |
| 5 4 −3 | 1.4016 | 66.68 | 4 | 150.6 | 0.5 | 68.1 | 5.7 |
| 2 6 −3 | 1.4003 | 66.75 | 4 | 74.7 | 0.1 | 54.7 | 3.7 |
| 5 0 3 | 1.3983 | 66.85 | 2 | 285.7 | 0.9 | 136.6 | 11.5 |
| 5 4 −1 | 1.3907 | 67.27 | 4 | 75.0 | 0.1 | 50.0 | 3.1 |
| 6 0 −6 | 1.3760 | 68.09 | 2 | 629.6 | 4.1 | 154.3 | 14.3 |
| 6 2 −5 | 1.3647 | 68.73 | 4 | 26.0 | 0.0 | 60.0 | 4.3 |
| 2 6 2 | 1.3620 | 68.88 | 4 | 108.1 | 0.2 | 102.7 | 12.5 |
| 2 2 7 | 1.3619 | 68.89 | 4 | 39.8 | 0.0 | 67.9 | 5.4 |
| 3 2 6 | 1.3563 | 69.21 | 4 | 26.7 | 0.0 | 45.4 | 2.4 |
| 3 6 −2 | 1.3545 | 69.32 | 4 | 119.4 | 0.3 | 39.3 | 1.8 |
| 2 6 −4 | 1.3528 | 69.42 | 4 | 93.8 | 0.2 | 76.5 | 6.8 |
| 6 2 0 | 1.3437 | 69.95 | 4 | 35.5 | 0.0 | 39.1 | 1.8 |

### Limits

As a test, six supercells were drawn from the harmonic phonons' own distribution of displacements, with zero-point motion. This is the rms force that the harmonic constants miss in them, as a share of the whole, at the first of 100, 300 and 600 K where it passes 40%. The test's supercell is smaller than the phonons', and has harmonic constants of its own. A large share need not shift an element's mean frequency much.

| T (K) | All atoms of S2 | O | Se | Ba | Eu |
| --- | --- | --- | --- | --- | --- |
| 600 | 40% | 43% | 35% | 45% | 28% |

Texture, absorption, anomalous scattering and diffuse scattering are left out. The neutron pattern is the nuclei's alone, with no magnetic lines. Neutrons are strongly absorbed by natural Eu, and that absorption is left out. In S2 40% of the rms force at 600 K isn't harmonic, so its values at that temperature and above are rough. No separate long-range electric term is added to the phonons, so the splitting of longitudinal from transverse optical modes is missing at Γ and rough near it.

## Optical properties of Ba5Eu2Se4O16 in polymorph S2

It is one ordered structure, in space group P21.

#### Set-up

The cell has 54 atoms, and these vectors in Å, which fix the axes x, y and z and all fractional coordinates: a₁ = (8.8583, 0.0000, 0.0149); a₂ = (0.0000, 9.1244, 0.0000); a₃ = (-4.0644, 0.0000, 11.8577). The ground state is that of r²SCAN+rVV10 in VASP, at 600 eV on a 3×3×2 mesh, with 408 valence electrons. A Hubbard U − J of 6.7 eV on the f shell of Eu is added, as calculated in VASP for this composition, chosen within the range tried to match HSE06's gap, and the structure is kept as it was relaxed, without a U and with the relaxation's own spins. That relaxation ended with no gap. The spins are in the lowest collinear order that was found for a cell of 54 atoms, with opposed sublattices. Another run from that start ended 0.12 eV per cell lower, at E0 = -848.63015 eV, so this one has probably filled other orbitals of an open shell than the lowest state does.

```
       N       E                     dE             d eps       ncg     rms          rms(c)
DAV:   1     0.725429711988E+04    0.72543E+04   -0.17855E+05  8640   0.190E+03
DAV:   2     0.118321686407E+04   -0.60711E+04   -0.58274E+04 11790   0.780E+02
DAV:   3    -0.659005014239E+03   -0.18422E+04   -0.16957E+04 14190   0.381E+02
DAV:   4    -0.984948536144E+03   -0.32594E+03   -0.31810E+03 15735   0.195E+02
DAV:   5    -0.100244763861E+04   -0.17499E+02   -0.17302E+02 16245   0.571E+01
DAV:   6    -0.100337598643E+04   -0.92835E+00   -0.92297E+00 16215   0.122E+01    0.103E+02
DAV:   7    -0.869833244146E+03    0.13354E+03   -0.25407E+01 12660   0.209E+01    0.974E+01
DAV:   8    -0.863501805972E+03    0.63314E+01   -0.61344E+00 16485   0.846E+00    0.926E+01
DAV:   9    -0.851523925583E+03    0.11978E+02   -0.38869E+01 15060   0.245E+01    0.832E+01
DAV:  10    -0.845855906706E+03    0.56680E+01   -0.61979E+01 15615   0.438E+01    0.967E+01
DAV:  11    -0.850380160320E+03   -0.45243E+01   -0.22870E+01 15240   0.235E+01    0.135E+02
DAV:  12    -0.851222406668E+03   -0.84225E+00   -0.24806E+01 15195   0.193E+01    0.135E+02
DAV:  13    -0.850677459859E+03    0.54495E+00   -0.16181E+00 14925   0.554E+00    0.137E+02
DAV:  14    -0.852812072487E+03   -0.21346E+01   -0.96504E-01 15810   0.615E+00    0.126E+02
DAV:  15    -0.841842941671E+03    0.10969E+02   -0.23866E+01 14580   0.275E+01    0.479E+01
DAV:  16    -0.841008752120E+03    0.83419E+00   -0.78114E+00 14415   0.117E+01    0.622E+01
DAV:  17    -0.841835082324E+03   -0.82633E+00   -0.63592E-01 15690   0.363E+00    0.688E+01
DAV:  18    -0.841681976267E+03    0.15311E+00   -0.36808E-01 14430   0.531E+00    0.557E+01
DAV:  19    -0.843028843152E+03   -0.13469E+01   -0.55551E-01 14130   0.659E+00    0.716E+01
DAV:  20    -0.841322950421E+03    0.17059E+01   -0.16301E+00 13500   0.143E+01    0.524E+01
DAV:  21    -0.842287638751E+03   -0.96469E+00   -0.21040E+00 14940   0.108E+01    0.455E+01
DAV:  22    -0.842175110508E+03    0.11253E+00   -0.60008E-01 14445   0.316E+00    0.546E+01
DAV:  23    -0.842487530241E+03   -0.31242E+00   -0.20159E-01 15750   0.295E+00    0.482E+01
DAV:  24    -0.844452952591E+03   -0.19654E+01   -0.14474E+00 14340   0.104E+01    0.306E+01
DAV:  25    -0.844651592811E+03   -0.19864E+00   -0.69121E-01 14775   0.359E+00    0.293E+01
DAV:  26    -0.844636195668E+03    0.15397E-01   -0.79659E-02 14760   0.958E-01    0.278E+01
DAV:  27    -0.844715823735E+03   -0.79628E-01   -0.16141E-02 16755   0.549E-01    0.289E+01
DAV:  28    -0.844805243013E+03   -0.89419E-01   -0.13999E-02 15330   0.975E-01    0.294E+01
DAV:  29    -0.845957775137E+03   -0.11525E+01   -0.97266E-01 13665   0.983E+00    0.318E+01
DAV:  30    -0.846209685010E+03   -0.25191E+00   -0.48198E-01 14865   0.201E+00    0.292E+01
DAV:  31    -0.846310205129E+03   -0.10052E+00   -0.60026E-02 15750   0.773E-01    0.284E+01
DAV:  32    -0.847510686721E+03   -0.12005E+01   -0.11688E+00 13905   0.685E+00    0.275E+01
DAV:  33    -0.848256369076E+03   -0.74568E+00   -0.10195E+00 14985   0.572E+00    0.257E+01
DAV:  34    -0.848261891856E+03   -0.55228E-02   -0.19307E-01 13905   0.120E+00    0.267E+01
DAV:  35    -0.848497252839E+03   -0.23536E+00   -0.83349E-02 14925   0.190E+00    0.259E+01
DAV:  36    -0.848486298447E+03    0.10954E-01   -0.62668E-02 15375   0.124E+00    0.277E+01
DAV:  37    -0.848590980088E+03   -0.10468E+00   -0.63489E-02 14355   0.176E+00    0.292E+01
DAV:  38    -0.848440247851E+03    0.15073E+00   -0.15091E-01 14145   0.260E+00    0.343E+01
DAV:  39    -0.848041453639E+03    0.39879E+00   -0.61130E-01 14175   0.533E+00    0.441E+01
DAV:  40    -0.848372967340E+03   -0.33151E+00   -0.27966E-01 14265   0.417E+00    0.444E+01
DAV:  41    -0.848212791847E+03    0.16018E+00   -0.31162E-01 14355   0.391E+00    0.619E+01
DAV:  42    -0.848234504172E+03   -0.21712E-01   -0.99995E-02 14520   0.109E+00    0.588E+01
DAV:  43    -0.848280262522E+03   -0.45758E-01   -0.13330E-02 15090   0.616E-01    0.555E+01
DAV:  44    -0.848547786315E+03   -0.26752E+00   -0.21835E-01 13980   0.332E+00    0.545E+01
DAV:  45    -0.848457961656E+03    0.89825E-01   -0.92476E-02 14835   0.198E+00    0.591E+01
DAV:  46    -0.848420327821E+03    0.37634E-01   -0.30179E-02 14790   0.101E+00    0.599E+01
DAV:  47    -0.848392848109E+03    0.27480E-01   -0.31144E-02 15120   0.126E+00    0.587E+01
DAV:  48    -0.848380809757E+03    0.12038E-01   -0.62404E-02 15015   0.184E+00    0.600E+01
DAV:  49    -0.848380024399E+03    0.78536E-03   -0.35640E-02 15750   0.968E-01    0.593E+01
DAV:  50    -0.848382091773E+03   -0.20674E-02   -0.17854E-02 14865   0.102E+00    0.638E+01
DAV:  51    -0.848389199288E+03   -0.71075E-02   -0.96955E-03 15150   0.365E-01    0.642E+01
DAV:  52    -0.848400234155E+03   -0.11035E-01   -0.72290E-03 14235   0.627E-01    0.656E+01
DAV:  53    -0.848398087632E+03    0.21465E-02   -0.18617E-03 14325   0.196E-01    0.658E+01
DAV:  54    -0.848398019930E+03    0.67702E-04   -0.51168E-04 13335   0.639E-02    0.657E+01
DAV:  55    -0.848398040570E+03   -0.20640E-04   -0.33846E-04 13350   0.789E-02    0.661E+01
DAV:  56    -0.848397406689E+03    0.63388E-03   -0.24778E-04 12015   0.849E-02    0.650E+01
DAV:  57    -0.848394377294E+03    0.30294E-02   -0.69633E-03 14700   0.555E-01    0.626E+01
DAV:  58    -0.848393333613E+03    0.10437E-02   -0.14063E-03 14325   0.154E-01    0.622E+01
DAV:  59    -0.848395266538E+03   -0.19329E-02   -0.30711E-03 14355   0.367E-01    0.572E+01
DAV:  60    -0.848383311110E+03    0.11955E-01   -0.11702E-02 14595   0.607E-01    0.478E+01
DAV:  61    -0.848386743391E+03   -0.34323E-02   -0.28638E-03 15105   0.347E-01    0.453E+01
DAV:  62    -0.848392894241E+03   -0.61509E-02   -0.49138E-03 14985   0.510E-01    0.421E+01
DAV:  63    -0.848385200617E+03    0.76936E-02   -0.63504E-03 14745   0.516E-01    0.365E+01
DAV:  64    -0.848383162524E+03    0.20381E-02   -0.55577E-03 14985   0.310E-01    0.294E+01
DAV:  65    -0.848381952864E+03    0.12097E-02   -0.36020E-03 15690   0.299E-01    0.237E+01
DAV:  66    -0.848378347583E+03    0.36053E-02   -0.32810E-03 15060   0.239E-01    0.175E+01
DAV:  67    -0.848383461394E+03   -0.51138E-02   -0.16369E-02 14430   0.105E+00    0.126E+01
DAV:  68    -0.848380507654E+03    0.29537E-02   -0.54508E-03 14910   0.515E-01    0.108E+01
DAV:  69    -0.848382658595E+03   -0.21509E-02   -0.61560E-03 14490   0.711E-01    0.794E+00
DAV:  70    -0.848384940612E+03   -0.22820E-02   -0.81375E-03 15345   0.691E-01    0.711E+00
DAV:  71    -0.848387496606E+03   -0.25560E-02   -0.34387E-03 16575   0.336E-01    0.644E+00
DAV:  72    -0.848394853696E+03   -0.73571E-02   -0.20758E-02 14085   0.135E+00    0.689E+00
DAV:  73    -0.848407359937E+03   -0.12506E-01   -0.30619E-02 15435   0.122E+00    0.267E+00
DAV:  74    -0.848418196418E+03   -0.10836E-01   -0.88655E-03 15585   0.428E-01    0.291E+00
DAV:  75    -0.848423061337E+03   -0.48649E-02   -0.14017E-03 14565   0.246E-01    0.273E+00
DAV:  76    -0.848431731994E+03   -0.86707E-02   -0.22814E-03 15315   0.436E-01    0.204E+00
DAV:  77    -0.848443605434E+03   -0.11873E-01   -0.46309E-03 15315   0.537E-01    0.374E+00
DAV:  78    -0.848450320630E+03   -0.67152E-02   -0.26445E-03 15525   0.335E-01    0.325E+00
DAV:  79    -0.848456984562E+03   -0.66639E-02   -0.14187E-03 14550   0.303E-01    0.278E+00
DAV:  80    -0.848463932684E+03   -0.69481E-02   -0.19621E-03 14850   0.329E-01    0.257E+00
DAV:  81    -0.848469551838E+03   -0.56192E-02   -0.17347E-03 14595   0.284E-01    0.243E+00
DAV:  82    -0.848474222676E+03   -0.46708E-02   -0.73394E-03 14055   0.644E-01    0.230E+00
DAV:  83    -0.848489954293E+03   -0.15732E-01   -0.88307E-03 15495   0.745E-01    0.259E+00
DAV:  84    -0.848506848125E+03   -0.16894E-01   -0.11859E-02 15240   0.930E-01    0.329E+00
DAV:  85    -0.848511732536E+03   -0.48844E-02   -0.55676E-03 14895   0.303E-01    0.356E+00
DAV:  86    -0.848511692124E+03    0.40412E-04   -0.25558E-04 10590   0.612E-02    0.359E+00
DAV:  87    -0.848507266432E+03    0.44257E-02   -0.82130E-04 13095   0.270E-01    0.309E+00
DAV:  88    -0.848506191913E+03    0.10745E-02   -0.29194E-04 12450   0.965E-02    0.316E+00
DAV:  89    -0.848507167849E+03   -0.97594E-03   -0.50838E-05  8760   0.655E-02    0.300E+00
DAV:  90    -0.848509855633E+03   -0.26878E-02   -0.34337E-04 12090   0.160E-01    0.286E+00
DAV:  91    -0.848516107025E+03   -0.62514E-02   -0.21850E-03 13545   0.399E-01    0.303E+00
DAV:  92    -0.848519169412E+03   -0.30624E-02   -0.12698E-03 14160   0.207E-01    0.325E+00
DAV:  93    -0.848519151099E+03    0.18313E-04   -0.15439E-04  8910   0.381E-02    0.327E+00
DAV:  94    -0.848518719955E+03    0.43114E-03   -0.19949E-05  7605   0.399E-02    0.357E+00
DAV:  95    -0.848518611322E+03    0.10863E-03   -0.38379E-05  8745   0.332E-02    0.370E+00
DAV:  96    -0.848522593489E+03   -0.39822E-02   -0.10731E-03 13410   0.283E-01    0.389E+00
DAV:  97    -0.848495947209E+03    0.26646E-01   -0.33476E-02 14640   0.155E+00    0.138E+00
DAV:  98    -0.848494946267E+03    0.10009E-02   -0.44930E-03 13770   0.234E-01    0.143E+00
DAV:  99    -0.848495333521E+03   -0.38725E-03   -0.28833E-04 12120   0.708E-02    0.153E+00
DAV: 100    -0.848495498739E+03   -0.16522E-03   -0.14034E-04 12105   0.802E-02    0.152E+00
DAV: 101    -0.848490474629E+03    0.50241E-02   -0.15013E-03 15120   0.295E-01    0.163E+00
DAV: 102    -0.848487094499E+03    0.33801E-02   -0.98710E-04 14880   0.230E-01    0.136E+00
DAV: 103    -0.848480220381E+03    0.68741E-02   -0.18820E-03 14640   0.340E-01    0.108E+00
DAV: 104    -0.848479843205E+03    0.37718E-03   -0.60861E-04 12015   0.687E-02    0.107E+00
DAV: 105    -0.848482356472E+03   -0.25133E-02   -0.24461E-04 10890   0.137E-01    0.104E+00
DAV: 106    -0.848481713684E+03    0.64279E-03   -0.45753E-05  9090   0.474E-02    0.105E+00
DAV: 107    -0.848475988851E+03    0.57248E-02   -0.95956E-04 12825   0.281E-01    0.102E+00
DAV: 108    -0.848486108040E+03   -0.10119E-01   -0.29106E-03 13440   0.527E-01    0.117E+00
DAV: 109    -0.848488856085E+03   -0.27480E-02   -0.61694E-04 14175   0.161E-01    0.121E+00
DAV: 110    -0.848494352070E+03   -0.54960E-02   -0.13006E-03 13230   0.305E-01    0.121E+00
DAV: 111    -0.848495424619E+03   -0.10725E-02   -0.55002E-04 12705   0.855E-02    0.130E+00
DAV: 112    -0.848498151144E+03   -0.27265E-02   -0.32857E-04 12675   0.164E-01    0.123E+00
DAV: 113    -0.848497955809E+03    0.19534E-03   -0.73852E-05 10050   0.375E-02    0.124E+00
DAV: 114    -0.848504164870E+03   -0.62091E-02   -0.17611E-03 13590   0.348E-01    0.133E+00
DAV: 115    -0.848503942380E+03    0.22249E-03   -0.29490E-04 12615   0.825E-02    0.116E+00
DAV: 116    -0.848498402632E+03    0.55397E-02   -0.13583E-03 14235   0.338E-01    0.114E+00
DAV: 117    -0.848499593394E+03   -0.11908E-02   -0.32774E-04 14355   0.111E-01    0.123E+00
DAV: 118    -0.848498009190E+03    0.15842E-02   -0.12452E-04 11250   0.100E-01    0.124E+00
DAV: 119    -0.848498168563E+03   -0.15937E-03   -0.36076E-05  8700   0.477E-02    0.115E+00
DAV: 120    -0.848498187381E+03   -0.18819E-04   -0.10097E-05  6240   0.232E-02    0.116E+00
DAV: 121    -0.848498204869E+03   -0.17488E-04   -0.71611E-06  5865   0.147E-02    0.115E+00
DAV: 122    -0.848495949689E+03    0.22552E-02   -0.22705E-04 10305   0.124E-01    0.109E+00
DAV: 123    -0.848497429359E+03   -0.14797E-02   -0.11778E-04  9240   0.914E-02    0.113E+00
DAV: 124    -0.848497700386E+03   -0.27103E-03   -0.38595E-05  8925   0.347E-02    0.110E+00
DAV: 125    -0.848500599967E+03   -0.28996E-02   -0.35300E-04 11640   0.163E-01    0.113E+00
DAV: 126    -0.848501349829E+03   -0.74986E-03   -0.97852E-05 11205   0.642E-02    0.118E+00
DAV: 127    -0.848501174801E+03    0.17503E-03   -0.22687E-04 12825   0.855E-02    0.111E+00
DAV: 128    -0.848502031969E+03   -0.85717E-03   -0.89632E-05 10710   0.821E-02    0.113E+00
DAV: 129    -0.848501925178E+03    0.10679E-03   -0.20070E-05  7155   0.254E-02    0.112E+00
DAV: 130    -0.848501742887E+03    0.18229E-03   -0.63231E-06  5490   0.223E-02    0.113E+00
DAV: 131    -0.848502757961E+03   -0.10151E-02   -0.48720E-04 14475   0.169E-01    0.106E+00
DAV: 132    -0.848507504617E+03   -0.47467E-02   -0.15357E-03 14760   0.304E-01    0.103E+00
DAV: 133    -0.848507873045E+03   -0.36843E-03   -0.36982E-04 11925   0.527E-02    0.102E+00
DAV: 134    -0.848509070566E+03   -0.11975E-02   -0.87716E-05  9690   0.853E-02    0.111E+00
DAV: 135    -0.848509059922E+03    0.10644E-04   -0.25458E-05  7785   0.192E-02
   1 F= -.84850906E+03 E0= -.84850906E+03  d E =-.335164E-13  mag=     0.0021
```

Its density was then held while many empty bands were found on other meshes. ε₂ is the sum of the squared dipoles of all the vertical transitions at each energy, broadened by Gaussians of 0.1 eV, since tetrahedra need too much memory in so large a cell. This treats electrons and holes as independent, so it has no excitons, no local fields and no transitions that need a phonon. These are the optical run's main settings.

```
ENCUT = 600
NBANDS = 473
ISMEAR = 0
SIGMA = 0.1
ISPIN = 2
LDAU = True
LDAUL = -1 -1 -1 3
LDAUU = 0.0 0.0 0.0 6.7
METAGGA = R2SCAN
LUSE_VDW = True
BPARAM = 11.95
CPARAM = 0.0093
ICHARG = 11
LOPTICS = True
OMEGAMAX = 120
NEDOS = 12001
CSHIFT = 1e-06
```

#### Convergence

Both meshes are moved off Γ by half a step, along each axis that has more than one point. A point that lies right on a light band's edge gives that edge too much weight, and here the edge is at Γ.

On the 2×2×1 mesh VASP's real part begins with the static tensor:

```
  frequency dependent      REAL DIELECTRIC FUNCTION (independent particle, no local field effects) density-density
     E(ev)        X           Y           Z
    0.000000    3.570071    3.610650    3.391647
```

On the 3×3×2 mesh VASP's real part begins with the static tensor:

```
  frequency dependent      REAL DIELECTRIC FUNCTION (independent particle, no local field effects) density-density
     E(ev)        X           Y           Z
    0.000000    3.575132    3.613581    3.409490
```

| Mesh | Distinct points | Bands | Complete to (eV) | Least direct gap (eV) | ε₁(0) along x | Along y | Along z | Mean |
| --- | --- | --- | --- | --- | --- | --- | --- | --- |
| 2×2×1 | 1 | 480 | 18.33 | 3.103 | 3.570 | 3.610 | 3.392 | 3.524 |
| 3×3×2 | 6 | 480 | 18.11 | 3.000 | 3.575 | 3.613 | 3.409 | 3.533 |

A run is complete up to its top band's lowest level, measured from the valence top. VASP rounds the number of bands up to suit its processors, so two meshes can have unlike numbers. The finer mesh is the one used from here on. As a check, the static limit was also summed directly from the dipoles at the mesh's points, as ε = 1 + (8π e²/V) Σ w r²/ΔE, where r² is the squared dipole as a mean over x, y and z, with e² = 14.400 eV Å, V = 958.98 Å³ and w each point's weight with its spins. That gives 3.533, against 3.533 from VASP. Up to 16 eV, where both runs are complete, this sum is 3.075 on the coarser mesh and 3.083 on the finer. The table shows how this sum and the oscillator strengths build up with the transitions' energy.

| Up to (eV) | ε₁(0) so far | Electrons' worth of strength |
| --- | --- | --- |
| 4 | 1.012 | 0.10 |
| 5 | 1.069 | 0.98 |
| 6 | 1.335 | 6.75 |
| 7 | 1.658 | 16.23 |
| 8 | 1.965 | 28.22 |
| 9 | 2.217 | 40.87 |
| 10 | 2.488 | 57.89 |
| 11 | 2.688 | 73.16 |
| 12 | 2.833 | 86.40 |
| 14 | 2.987 | 104.13 |
| 16 | 3.083 | 119.38 |
| 18 | 3.249 | 152.87 |
| 20 | 3.399 | 190.31 |
| 22 | 3.458 | 208.14 |
| 24 | 3.484 | 217.41 |
| 26 | 3.499 | 224.25 |
| 28 | 3.514 | 231.55 |
| 30 | 3.524 | 237.70 |
| all | 3.533 | 243.64 |

A complete set of bands would give about the cell's 408 electrons, so 164 are missing, all in transitions above 18.11 eV. One electron's strength at the energy ΔE adds (4π e² ħ²/mV)/ΔE² = 1.44 eV²/ΔE² to the static permittivity. So the permittivity here is too low, by at most 164 × 1.44/18.11² = 0.72, and by less as far as those transitions lie higher.

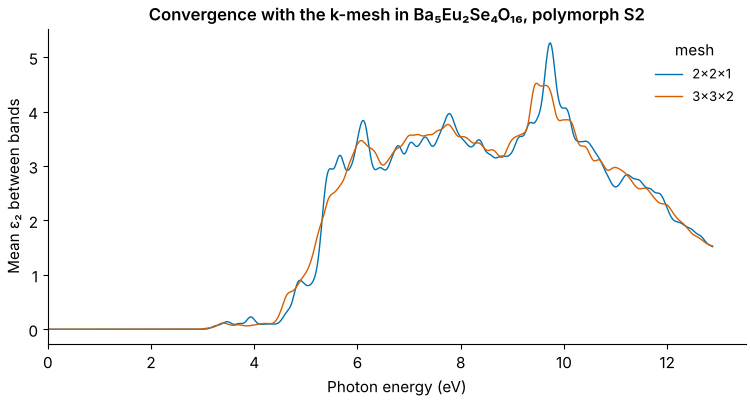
The mean ε₂ of transitions between bands on each k-mesh, as calculated, with no shift and no further smoothing.

#### The gap

The band edges were sought on the finer mesh and in a further run at the held density, at Γ and at the point of that mesh's least direct gap. These are VASP's levels in eV round the gap, where the edges and the least direct gap lie.

```
 spin component 1
 k-point     2 :       0.0000    0.0000    0.0000
  band No.  band energies     occupation
    203       3.4375      1.00000
    204       3.6562      1.00000
    205       6.6103      0.00000
    206       6.7373      0.00000
 spin component 2
 k-point     2 :       0.0000    0.0000    0.0000
  band No.  band energies     occupation
    203       3.5299      1.00000
    204       3.5353      1.00000
    205       6.4227      0.00000
    206       6.6334      0.00000
```

So r²SCAN+rVV10+U has the valence top at Γ, spin 1 and the conduction bottom at Γ, spin 2, and its gap is 6.4227 − 3.6562 = 2.766 eV. The least direct gap is 2.887 eV, at Γ, spin 2.

A semilocal functional tends to make gaps too narrow, so the levels were calculated again in the hybrid HSE06, with no U. A gap needs fewer k-points than a spectrum does. It was run at 500 eV on a 2×2×1 mesh, with the points of those edges added at no weight where the mesh lacks them. r²SCAN+U was run first with the same settings and no rVV10, to give the starting orbitals and a gap to compare with.

```
 spin component 1
 k-point     1 :       0.0000    0.0000    0.0000
  band No.  band energies     occupation
    203       3.4624      1.00000
    204       3.6001      1.00000
    205       6.6917      0.00000
    206       6.6981      0.00000
 k-point     2 :       0.5000    0.0000    0.0000
  band No.  band energies     occupation
    203       3.2850      1.00000
    204       3.5072      1.00000
    205       6.6562      0.00000
    206       6.6596      0.00000
 k-point     3 :       0.0000    0.5000    0.0000
  band No.  band energies     occupation
    203       3.4294      1.00000
    204       3.4294      1.00000
    205       6.6725      0.00000
    206       6.6725      0.00000
 k-point     4 :       0.5000    0.5000    0.0000
  band No.  band energies     occupation
    203       3.1228      1.00000
    204       3.1228      1.00000
    205       6.6392      0.00000
    206       6.6392      0.00000
 k-point     5 :       0.1667    0.1667    0.2500
  band No.  band energies     occupation
    203       3.3710      1.00000
    204       3.4471      1.00000
    205       6.6717      0.00000
    206       6.6808      0.00000
 k-point     6 :       0.5000    0.1667    0.2500
  band No.  band energies     occupation
    203       3.1713      1.00000
    204       3.3796      1.00000
    205       6.6509      0.00000
    206       6.6565      0.00000
 spin component 2
 k-point     1 :       0.0000    0.0000    0.0000
  band No.  band energies     occupation
    203       3.4606      1.00000
    204       3.5206      1.00000
    205       6.6239      0.00000
    206       6.6438      0.00000
 k-point     2 :       0.5000    0.0000    0.0000
  band No.  band energies     occupation
    203       3.3396      1.00000
    204       3.4592      1.00000
    205       6.5776      0.00000
    206       6.6101      0.00000
 k-point     3 :       0.0000    0.5000    0.0000
  band No.  band energies     occupation
    203       3.4090      1.00000
    204       3.4090      1.00000
    205       6.6109      0.00000
    206       6.6109      0.00000
 k-point     4 :       0.5000    0.5000    0.0000
  band No.  band energies     occupation
    203       3.1246      1.00000
    204       3.1246      1.00000
    205       6.5721      0.00000
    206       6.5721      0.00000
 k-point     5 :       0.1667    0.1667    0.2500
  band No.  band energies     occupation
    203       3.3413      1.00000
    204       3.3969      1.00000
    205       6.6075      0.00000
    206       6.6259      0.00000
 k-point     6 :       0.5000    0.1667    0.2500
  band No.  band energies     occupation
    203       3.2138      1.00000
    204       3.3461      1.00000
    205       6.5756      0.00000
    206       6.5998      0.00000
```

Its gap is 6.5721 − 3.6001 = 2.972 eV, and its least direct gap among these few points 3.092 eV. The hybrid then took these settings and cycles.

```
ENCUT = 500
NBANDS = 240
ISPIN = 2
GGA = PE
LHFCALC = True
HFSCREEN = 0.20787
PRECFOCK = Fast
```

```
       N       E                     dE             d eps       ncg     rms          rms(c)
DAV:   1    -0.500941656991E+03   -0.50094E+03   -0.13824E+01  8576   0.172E+01    0.407E+01
DAV:   2    -0.501152077202E+03   -0.21042E+00   -0.16485E+00 10784   0.614E+00    0.396E+01
DAV:   3    -0.501163866813E+03   -0.11790E-01   -0.20118E-01 10576   0.219E+00    0.293E+01
DAV:   4    -0.501165684994E+03   -0.18182E-02   -0.46007E-02  9680   0.865E-01    0.218E+01
DAV:   5    -0.501164449878E+03    0.12351E-02   -0.13535E-02  7024   0.410E-01    0.162E+01
DAV:   6    -0.501164330546E+03    0.11933E-03   -0.91516E-03  5568   0.275E-01    0.121E+01
DAV:   7    -0.501164457642E+03   -0.12710E-03   -0.49313E-03  5168   0.261E-01
   1 F= -.50116446E+03 E0= -.50116446E+03  d E =-.377625E-15  mag=     0.0000
```

These are its levels at every point that was run.

```
 spin component 1
 k-point     1 :       0.0000    0.0000    0.0000
  band No.  band energies     occupation
    203       2.6539      1.00000
    204       2.9924      1.00000
    205       6.1943      0.00000
    206       6.2291      0.00000
 k-point     2 :       0.5000    0.0000    0.0000
  band No.  band energies     occupation
    203       2.4470      1.00000
    204       2.8746      1.00000
    205       6.1349      0.00000
    206       6.1798      0.00000
 k-point     3 :       0.0000    0.5000    0.0000
  band No.  band energies     occupation
    203       2.6356      1.00000
    204       2.6356      1.00000
    205       6.1777      0.00000
    206       6.1777      0.00000
 k-point     4 :       0.5000    0.5000    0.0000
  band No.  band energies     occupation
    203       2.3905      1.00000
    204       2.3905      1.00000
    205       6.1256      0.00000
    206       6.1256      0.00000
 k-point     5 :       0.1667    0.1667    0.2500
  band No.  band energies     occupation
    203       2.6071      1.00000
    204       2.8272      1.00000
    205       6.1732      0.00000
    206       6.2008      0.00000
 k-point     6 :       0.5000    0.1667    0.2500
  band No.  band energies     occupation
    203       2.4265      1.00000
    204       2.7401      1.00000
    205       6.1317      0.00000
    206       6.1653      0.00000
 spin component 2
 k-point     1 :       0.0000    0.0000    0.0000
  band No.  band energies     occupation
    203       2.6133      1.00000
    204       2.9047      1.00000
    205       6.1481      0.00000
    206       6.2197      0.00000
 k-point     2 :       0.5000    0.0000    0.0000
  band No.  band energies     occupation
    203       2.5939      1.00000
    204       2.7286      1.00000
    205       6.0729      0.00000
    206       6.1622      0.00000
 k-point     3 :       0.0000    0.5000    0.0000
  band No.  band energies     occupation
    203       2.6120      1.00000
    204       2.6120      1.00000
    205       6.1477      0.00000
    206       6.1477      0.00000
 k-point     4 :       0.5000    0.5000    0.0000
  band No.  band energies     occupation
    203       2.4147      1.00000
    204       2.4147      1.00000
    205       6.0820      0.00000
    206       6.0820      0.00000
 k-point     5 :       0.1667    0.1667    0.2500
  band No.  band energies     occupation
    203       2.6007      1.00000
    204       2.7379      1.00000
    205       6.1252      0.00000
    206       6.1865      0.00000
 k-point     6 :       0.5000    0.1667    0.2500
  band No.  band energies     occupation
    203       2.5399      1.00000
    204       2.5989      1.00000
    205       6.0722      0.00000
    206       6.1435      0.00000
```

The valence top lies at Γ in spin 1 and the conduction bottom at (0.5, 0.167, 0.25) in spin 2, so the gap is 6.0722 − 2.9924 = 3.080 eV. Among these points the least direct gap is 3.202 eV, at Γ. At the same settings the hybrid thus changes the gap by +0.108 eV. Those settings, with no rVV10, a lower cutoff and fewer points, take the gap from r²SCAN+rVV10+U's 2.766 to 2.972 eV, which no error bar here covers. Against the gap of the spectrum's own bands, HSE06's lies 3.0798 − 2.7665 = 0.3133 eV higher. Moving all their empty levels up by that puts their least direct gap at 2.887 + 0.313 = 3.20 eV.

U was chosen so that r²SCAN+U gives HSE06's gap in this composition, so the two gaps agree largely by construction.

These are the gaps within each spin, from the levels of those two runs.

| Spin | r²SCAN+U (eV) | HSE06 (eV) | Change |
| --- | --- | --- | --- |
| 1 | 3.039 | 3.133 | +0.094 |
| 2 | 3.051 | 3.168 | +0.117 |

So one shift doesn't suit every transition. The table of error bars also has the values with all of them moved by 0.094 eV, which shows what that could do to the permittivity and index, and doesn't apply to the edge.

For an error bar both were run again on a 1×1×1 mesh. First r²SCAN+U, then HSE06:

```
 spin component 1
 k-point     1 :       0.0000    0.0000    0.0000
  band No.  band energies     occupation
    203       3.4455      1.00000
    204       3.6004      1.00000
    205       6.6229      0.00000
    206       6.6335      0.00000
 spin component 2
 k-point     3 :       0.5000    0.1667    0.2500
  band No.  band energies     occupation
    203       3.2247      1.00000
    204       3.3462      1.00000
    205       6.5138      0.00000
    206       6.5375      0.00000
```

```
 spin component 1
 k-point     1 :       0.0000    0.0000    0.0000
  band No.  band energies     occupation
    203       2.5938      1.00000
    204       2.9710      1.00000
    205       6.1759      0.00000
    206       6.2433      0.00000
 spin component 2
 k-point     3 :       0.5000    0.1667    0.2500
  band No.  band energies     occupation
    203       2.5266      1.00000
    204       2.6075      1.00000
    205       6.0672      0.00000
    206       6.1452      0.00000
```

Here the gaps are 6.5138 − 3.6004 = 2.913 eV and 6.0672 − 2.9710 = 3.096 eV, so the hybrid's change is +0.183 eV. HSE06's gaps on the two meshes differ by |3.0798 − 3.0962| = 0.0164 eV.

The run with spin–orbit coupling gave no result, because it ran out of time.

#### Which transitions are allowed

A transition's oscillator strength along an axis is f = ΔE |r|² / (ħ²/2m), with r the dipole between its two states, read from VASP's file WAVEDER. It is added up over degenerate levels, for one spin. ħ²/2m is 3.810 eV Å². Here and below, physical constants are CODATA's. V1 is the highest filled band and C1 the lowest empty one. Here a transition counts as allowed if f reaches 0.05 along some axis, as forbidden if it stays under 0.001, and as weak in between. These are the lowest at the points of the further run, among those from at most the 11 highest filled bands to at most the 7 lowest empty ones, with r²SCAN+rVV10+U's own energies.

At (0.167, 0.167, 0.25):

| ΔE (eV) | Spin | From | To | r² along x, y, z (Å²) | f along x | f along y | f along z | Kind |
| --- | --- | --- | --- | --- | --- | --- | --- | --- |
| 3.000 | 2 | V1 (O p 88%) | C1 (Eu f 97%) | 0.0002, 0.0004, 0.0000 | 0.0001 | 0.0003 | 0.0000 | forbidden |
| 3.062 | 2 | V2 (O p 87%) | C1 (Eu f 97%) | 0.0059, 0.0011, 0.0000 | 0.0047 | 0.0009 | 0.0000 | weak |
| 3.074 | 2 | V3 (O p 86%) | C1 (Eu f 97%) | 0.0009, 0.0001, 0.0002 | 0.0007 | 0.0000 | 0.0001 | forbidden |
| 3.100 | 1 | V1 (O p 88%) | C1 (Eu f 95%) | 0.0000, 0.0085, 0.0000 | 0.0000 | 0.0069 | 0.0000 | weak |
| 3.172 | 2 | V1 (O p 88%) | C2 (Eu f 94%) | 0.0000, 0.0061, 0.0001 | 0.0000 | 0.0050 | 0.0001 | weak |
| 3.209 | 1 | V1 (O p 88%) | C2 (Eu f 94%) | 0.0017, 0.0000, 0.0003 | 0.0014 | 0.0000 | 0.0002 | weak |
| 3.234 | 2 | V2 (O p 87%) | C2 (Eu f 94%) | 0.0005, 0.0036, 0.0001 | 0.0004 | 0.0030 | 0.0001 | weak |
| 3.245 | 2 | V3 (O p 86%) | C2 (Eu f 94%) | 0.0077, 0.0153, 0.0000 | 0.0066 | 0.0130 | 0.0000 | weak |
| 3.263 | 1 | V2 (O p 87%) | C1 (Eu f 95%) | 0.0001, 0.0113, 0.0003 | 0.0001 | 0.0097 | 0.0003 | weak |
| 3.329 | 2 | V4 (O p 94%) | C1 (Eu f 97%) | 0.0615, 0.0001, 0.0000 | 0.0537 | 0.0001 | 0.0000 | allowed |
| 3.372 | 1 | V2 (O p 87%) | C2 (Eu f 94%) | 0.0174, 0.0008, 0.0000 | 0.0154 | 0.0007 | 0.0000 | weak |
| 3.374 | 1 | V3 (O p 85%) | C1 (Eu f 95%) | 0.0479, 0.0010, 0.0001 | 0.0424 | 0.0009 | 0.0001 | weak |

At Γ:

| ΔE (eV) | Spin | From | To | r² along x, y, z (Å²) | f along x | f along y | f along z | Kind |
| --- | --- | --- | --- | --- | --- | --- | --- | --- |
| 2.887 | 2 | V1 (O p 86%) | C1 (Eu f 97%) | 0.0000, 0.0000, 0.0000 | 0.0000 | 0.0000 | 0.0000 | forbidden |
| 2.893 | 2 | V2 (O p 87%) | C1 (Eu f 97%) | 0.0001, 0.0000, 0.0002 | 0.0001 | 0.0000 | 0.0002 | forbidden |
| 2.908 | 2 | V3 (O p 89%) | C1 (Eu f 97%) | 0.0000, 0.0000, 0.0000 | 0.0000 | 0.0000 | 0.0000 | forbidden |
| 2.954 | 1 | V1 (O p 88%) | C1 (Eu f 96%) | 0.0000, 0.0000, 0.0000 | 0.0000 | 0.0000 | 0.0000 | forbidden |
| 3.081 | 1 | V1 (O p 88%) | C2 (Eu f 93%) | 0.0001, 0.0000, 0.0000 | 0.0001 | 0.0000 | 0.0000 | forbidden |
| 3.098 | 2 | V1 (O p 86%) | C2 (Eu f 93%) | 0.0001, 0.0000, 0.0003 | 0.0001 | 0.0000 | 0.0002 | forbidden |
| 3.103 | 2 | V2 (O p 87%) | C2 (Eu f 93%) | 0.0000, 0.0000, 0.0000 | 0.0000 | 0.0000 | 0.0000 | forbidden |
| 3.119 | 2 | V3 (O p 89%) | C2 (Eu f 93%) | 0.0000, 0.0000, 0.0000 | 0.0000 | 0.0000 | 0.0000 | forbidden |
| 3.173 | 1 | V2 (O p 85%) | C1 (Eu f 96%) | 0.0004, 0.0000, 0.0006 | 0.0003 | 0.0000 | 0.0005 | forbidden |
| 3.230 | 1 | V3 (O p 84%) | C1 (Eu f 96%) | 0.0000, 0.0001, 0.0000 | 0.0000 | 0.0001 | 0.0000 | forbidden |
| 3.238 | 2 | V4 (O p 96%) | C1 (Eu f 97%) | 0.0722, 0.0000, 0.0001 | 0.0614 | 0.0000 | 0.0001 | allowed |
| 3.300 | 1 | V2 (O p 85%) | C2 (Eu f 93%) | 0.0000, 0.0002, 0.0000 | 0.0000 | 0.0001 | 0.0000 | forbidden |

The lowest transition, at Γ, goes from O p 86% to Eu f 97%. It is forbidden. The lowest allowed one at the points listed lies 0.351 eV higher, at Γ.

#### The spectrum

These are rows of VASP's imaginary part, every 0.1 eV and then every 0.5, on the 3×3×2 mesh, from just under the gap, before any shift.

```
  frequency dependent IMAGINARY DIELECTRIC FUNCTION (independent particle, no local field effects) density-density
     E(ev)      X         Y         Z
    2.600000    0.000000    0.000000    0.000000
    2.700000    0.000000    0.000000    0.000000
    2.800000    0.000015    0.000017    0.000000
    2.900000    0.000823    0.000874    0.000024
    3.000000    0.008250    0.012956    0.000292
    3.100000    0.018321    0.045236    0.000969
    3.200000    0.046905    0.059691    0.001462
    3.300000    0.192645    0.055976    0.001483
    3.400000    0.241472    0.094509    0.001493
    3.500000    0.122569    0.152978    0.001487
    3.600000    0.093339    0.126156    0.002082
    3.700000    0.062706    0.175812    0.005069
    3.800000    0.055211    0.127581    0.012923
    3.900000    0.083932    0.086794    0.023929
    4.000000    0.082333    0.106077    0.045978
    4.100000    0.083955    0.106958    0.096141
    4.200000    0.105880    0.086600    0.131824
    4.300000    0.132776    0.084459    0.092590
    4.400000    0.219835    0.106713    0.082408
    4.500000    0.492806    0.202118    0.209788
    4.600000    0.716034    0.418401    0.572632
    4.700000    0.678336    0.466652    0.928368
    4.800000    0.556401    0.536069    1.187482
    4.900000    0.660957    0.712681    1.322954
    5.000000    0.808280    0.882186    1.426649
    5.100000    1.053902    1.066444    1.669649
    5.200000    1.476660    1.605608    1.828396
    5.300000    1.815335    2.318348    1.733574
    5.400000    2.104534    3.027723    1.670247
    5.500000    2.622718    3.331178    1.523937
    5.600000    3.237287    2.995412    1.480292
    5.700000    3.423106    2.952186    1.682423
    5.800000    3.455379    3.350317    1.981071
    5.900000    3.629136    3.523371    2.405907
    6.000000    3.974910    3.816149    2.465019
    6.100000    4.018412    3.902784    2.464105
    6.200000    3.500391    3.800508    2.762719
    6.300000    3.378794    3.594265    2.918594
    6.400000    3.301121    3.425859    2.675624
    6.500000    3.178005    3.435502    2.422992
    6.600000    3.389086    3.405520    2.588458
    6.700000    3.401455    3.536068    2.860784
    6.800000    3.356758    3.699042    2.943529
    6.900000    3.486528    3.701314    3.113546
    7.000000    3.617015    3.661715    3.416696
    7.100000    3.606060    3.518739    3.575627
    7.200000    3.520946    3.435496    3.738726
    7.300000    3.536930    3.594430    3.550301
    7.400000    3.615179    3.782075    3.348354
    7.500000    3.607948    3.817682    3.417607
    7.600000    3.681195    3.842218    3.464485
    7.700000    4.022044    3.656141    3.546380
    7.800000    3.926038    3.572892    3.706346
    7.900000    3.514203    3.552751    3.700769
    8.000000    3.413130    3.635039    3.580932
    8.100000    3.411504    3.722319    3.471108
    8.200000    3.353922    3.633645    3.339363
    8.300000    3.440284    3.475195    3.359341
    8.400000    3.430124    3.327539    3.435500
    8.500000    3.280683    3.171651    3.411041
    8.600000    3.308001    3.160021    3.421101
    8.700000    3.243485    3.180198    3.287711
    8.800000    3.166430    3.177130    3.139404
    8.900000    3.304275    3.493797    3.165716
    9.000000    3.394449    3.874822    3.176660
    9.100000    3.320407    4.146984    3.194002
    9.200000    3.444076    3.976635    3.340695
    9.300000    3.838436    3.756688    3.677918
    9.400000    4.540107    4.065557    4.516846
    9.500000    4.960171    4.323688    4.191326
    9.600000    4.670366    4.396139    4.349112
    9.700000    3.980986    4.551906    4.821541
    9.800000    3.642418    4.114080    4.667211
    9.900000    3.636741    3.737939    4.150652
   10.000000    3.781716    3.623750    4.143480
   10.100000    4.079112    3.611537    3.801335
   10.200000    3.946492    3.740453    3.349771
   10.300000    3.451418    3.579134    3.172793
   10.400000    3.247332    3.431084    3.398773
   10.500000    3.112049    3.348717    3.145664
   10.600000    3.103497    3.193820    2.985189
   10.700000    3.136497    3.179863    3.006501
   10.800000    3.016619    3.097497    2.792412
   10.900000    3.015244    3.110745    2.670074
   11.000000    3.036960    3.070352    2.817231
   11.100000    2.930629    3.036214    2.827807
   11.200000    2.765382    2.984677    2.826355
   11.300000    2.570867    2.776483    2.876319
   11.400000    2.427608    2.590967    2.846186
   11.500000    2.469122    2.514114    2.753500
   11.600000    2.532350    2.462653    2.753576
   11.700000    2.297737    2.420557    2.718159
   11.800000    2.134259    2.364403    2.570263
   11.900000    2.103489    2.297262    2.505667
   12.000000    2.112072    2.306655    2.439594
   12.100000    1.956254    2.247479    2.275344
   12.200000    1.837484    2.165413    2.095683
   12.300000    1.796735    2.090154    1.981953
   12.400000    1.714888    1.966107    1.848544
   12.500000    1.629729    1.897600    1.709550
   12.600000    1.602305    1.883090    1.595359
   12.700000    1.585892    1.765227    1.509484
   12.800000    1.548149    1.654956    1.462915
   13.000000    1.411571    1.656818    1.342740
   13.500000    1.434627    1.384318    1.222144
   14.000000    1.120217    1.096915    1.094395
   14.500000    1.034684    1.035587    0.964787
   15.000000    1.083239    1.056784    0.990787
   15.500000    1.273770    1.274762    1.214307
   16.000000    1.586809    1.476712    1.640336
   16.500000    2.494930    1.997000    2.332500
   17.000000    2.477509    2.030892    2.199530
   17.500000    2.726610    2.360383    2.221904
   18.000000    2.334029    2.317968    2.259449
```

Every transition under 30 eV was moved up by the 0.313 eV that brings the gap to HSE06's, with its dipole kept, and ε₁ was found again. That takes the mean static permittivity from 3.53 to 3.45, with principal values from 3.28 to 3.54.

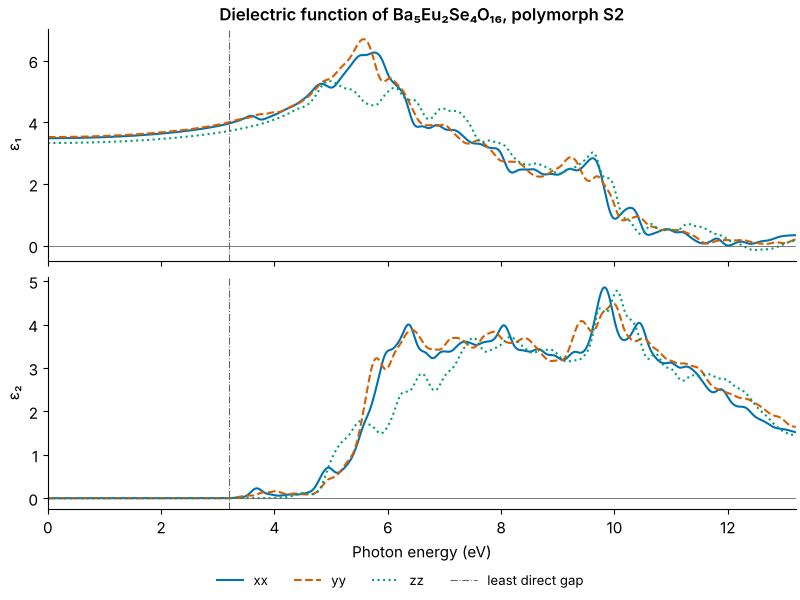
The real (top) and imaginary (bottom) diagonal parts of the dielectric tensor from independent transitions in r²SCAN+rVV10+U, moved up by 0.31 eV to HSE06's gap, smoothed by 0.05 eV.

The table gives the tensor that results, in the axes above, each value as a mean over 0.02 eV. The complex index is n + ik = √ε, the absorption coefficient is α = 4πk/λ, and the reflectance face on is |(√ε − 1)/(√ε + 1)|². In the table n, k and α are those of the mean of the tensor's diagonal, and R is the mean over its three principal polarisations.

| Energy (eV) | ε₁ xx | ε₁ yy | ε₁ zz | ε₁ xz | ε₂ xx | ε₂ yy | ε₂ zz | ε₂ xz | n | k | α (1/µm) | R (%) |
| --- | --- | --- | --- | --- | --- | --- | --- | --- | --- | --- | --- | --- |
| 0.0 | 3.49 | 3.52 | 3.33 | 0.11 | 0.00 | 0.00 | 0.00 | 0.00 | 1.857 | 0.000 | 0.00 | 9.0 |
| 0.5 | 3.49 | 3.53 | 3.34 | 0.11 | 0.00 | 0.00 | 0.00 | 0.00 | 1.859 | 0.000 | 0.00 | 9.0 |
| 1.0 | 3.52 | 3.56 | 3.36 | 0.11 | 0.00 | 0.00 | 0.00 | 0.00 | 1.866 | 0.000 | 0.00 | 9.1 |
| 1.5 | 3.57 | 3.61 | 3.40 | 0.11 | 0.00 | 0.00 | 0.00 | 0.00 | 1.877 | 0.000 | 0.00 | 9.3 |
| 2.0 | 3.64 | 3.67 | 3.46 | 0.12 | 0.00 | 0.00 | 0.00 | 0.00 | 1.895 | 0.000 | 0.00 | 9.6 |
| 2.3 | 3.69 | 3.73 | 3.51 | 0.12 | 0.00 | 0.00 | 0.00 | 0.00 | 1.909 | 0.000 | 0.00 | 9.8 |
| 2.4 | 3.71 | 3.75 | 3.53 | 0.13 | 0.00 | 0.00 | 0.00 | 0.00 | 1.914 | 0.000 | 0.00 | 9.8 |
| 2.5 | 3.73 | 3.77 | 3.54 | 0.13 | 0.00 | 0.00 | 0.00 | 0.00 | 1.920 | 0.000 | 0.00 | 9.9 |
| 2.6 | 3.76 | 3.80 | 3.56 | 0.13 | 0.00 | 0.00 | 0.00 | 0.00 | 1.926 | 0.000 | 0.00 | 10.0 |
| 2.7 | 3.79 | 3.83 | 3.59 | 0.13 | 0.00 | 0.00 | 0.00 | 0.00 | 1.932 | 0.000 | 0.00 | 10.1 |
| 2.8 | 3.81 | 3.85 | 3.61 | 0.13 | 0.00 | 0.00 | 0.00 | 0.00 | 1.939 | 0.000 | 0.00 | 10.2 |
| 2.9 | 3.85 | 3.89 | 3.64 | 0.14 | 0.00 | 0.00 | 0.00 | 0.00 | 1.946 | 0.000 | 0.00 | 10.3 |
| 3.0 | 3.88 | 3.92 | 3.66 | 0.14 | 0.00 | 0.00 | 0.00 | 0.00 | 1.955 | 0.000 | 0.00 | 10.4 |
| 3.1 | 3.92 | 3.96 | 3.69 | 0.14 | 0.00 | 0.00 | 0.00 | 0.00 | 1.964 | 0.000 | 0.00 | 10.6 |
| 3.2 | 3.96 | 4.00 | 3.72 | 0.15 | 0.00 | 0.00 | 0.00 | 0.00 | 1.974 | 0.000 | 0.00 | 10.7 |
| 3.3 | 4.02 | 4.06 | 3.75 | 0.15 | 0.01 | 0.01 | 0.00 | 0.00 | 1.986 | 0.002 | 0.05 | 10.9 |
| 3.4 | 4.07 | 4.11 | 3.79 | 0.16 | 0.02 | 0.04 | 0.00 | 0.00 | 1.997 | 0.005 | 0.17 | 11.1 |
| 3.5 | 4.16 | 4.14 | 3.83 | 0.16 | 0.04 | 0.06 | 0.00 | 0.00 | 2.010 | 0.008 | 0.29 | 11.3 |
| 3.6 | 4.24 | 4.18 | 3.87 | 0.17 | 0.16 | 0.06 | 0.00 | 0.00 | 2.023 | 0.018 | 0.67 | 11.5 |
| 3.7 | 4.12 | 4.26 | 3.92 | 0.17 | 0.25 | 0.08 | 0.00 | 0.00 | 2.024 | 0.028 | 1.05 | 11.5 |
| 3.8 | 4.08 | 4.27 | 3.97 | 0.18 | 0.14 | 0.15 | 0.00 | 0.00 | 2.026 | 0.024 | 0.91 | 11.5 |
| 3.9 | 4.17 | 4.29 | 4.02 | 0.19 | 0.09 | 0.12 | 0.00 | 0.00 | 2.040 | 0.018 | 0.70 | 11.7 |
| 4.0 | 4.23 | 4.34 | 4.09 | 0.19 | 0.07 | 0.17 | 0.00 | 0.00 | 2.054 | 0.020 | 0.81 | 11.9 |
| 4.1 | 4.34 | 4.33 | 4.16 | 0.20 | 0.05 | 0.14 | 0.01 | 0.00 | 2.068 | 0.016 | 0.68 | 12.1 |
| 4.2 | 4.42 | 4.42 | 4.24 | 0.22 | 0.08 | 0.09 | 0.02 | 0.00 | 2.089 | 0.015 | 0.66 | 12.4 |
| 4.3 | 4.50 | 4.52 | 4.34 | 0.23 | 0.08 | 0.10 | 0.04 | 0.01 | 2.110 | 0.018 | 0.79 | 12.7 |
| 4.4 | 4.60 | 4.59 | 4.43 | 0.24 | 0.08 | 0.11 | 0.09 | 0.00 | 2.131 | 0.022 | 0.98 | 13.1 |
| 4.5 | 4.74 | 4.70 | 4.49 | 0.26 | 0.10 | 0.09 | 0.13 | 0.00 | 2.154 | 0.025 | 1.12 | 13.4 |
| 4.6 | 4.88 | 4.84 | 4.58 | 0.29 | 0.13 | 0.08 | 0.10 | 0.00 | 2.183 | 0.024 | 1.11 | 13.8 |
| 4.7 | 5.10 | 5.02 | 4.79 | 0.36 | 0.20 | 0.10 | 0.08 | 0.00 | 2.229 | 0.029 | 1.37 | 14.5 |
| 4.8 | 5.27 | 5.24 | 5.10 | 0.45 | 0.46 | 0.19 | 0.18 | 0.05 | 2.281 | 0.061 | 2.95 | 15.3 |
| 4.9 | 5.23 | 5.38 | 5.34 | 0.49 | 0.70 | 0.40 | 0.53 | 0.23 | 2.308 | 0.117 | 5.80 | 15.7 |
| 5.0 | 5.08 | 5.42 | 5.34 | 0.35 | 0.70 | 0.46 | 0.89 | 0.33 | 2.303 | 0.148 | 7.49 | 15.7 |
| 5.1 | 5.25 | 5.62 | 5.25 | 0.31 | 0.55 | 0.51 | 1.15 | 0.28 | 2.324 | 0.159 | 8.21 | 16.1 |
| 5.2 | 5.51 | 5.83 | 5.13 | 0.33 | 0.65 | 0.68 | 1.32 | 0.36 | 2.351 | 0.188 | 9.92 | 16.5 |
| 5.3 | 5.73 | 6.00 | 5.08 | 0.22 | 0.79 | 0.86 | 1.41 | 0.46 | 2.377 | 0.215 | 11.53 | 17.0 |
| 5.4 | 5.99 | 6.29 | 5.04 | 0.04 | 1.01 | 1.03 | 1.63 | 0.40 | 2.416 | 0.253 | 13.87 | 17.7 |
| 5.5 | 6.20 | 6.64 | 4.83 | 0.07 | 1.41 | 1.51 | 1.80 | 0.24 | 2.448 | 0.321 | 17.91 | 18.3 |
| 5.6 | 6.15 | 6.74 | 4.61 | 0.14 | 1.79 | 2.22 | 1.75 | 0.26 | 2.447 | 0.392 | 22.27 | 18.6 |
| 5.7 | 6.25 | 6.41 | 4.57 | 0.14 | 2.07 | 2.98 | 1.69 | 0.31 | 2.441 | 0.460 | 26.56 | 18.8 |
| 5.8 | 6.27 | 5.70 | 4.52 | 0.10 | 2.55 | 3.30 | 1.56 | 0.32 | 2.401 | 0.515 | 30.25 | 18.7 |
| 5.9 | 6.08 | 5.25 | 4.78 | 0.03 | 3.14 | 3.04 | 1.46 | 0.34 | 2.378 | 0.536 | 32.02 | 18.7 |
| 6.0 | 5.51 | 5.43 | 4.99 | 0.00 | 3.43 | 2.94 | 1.65 | 0.22 | 2.373 | 0.563 | 34.26 | 18.9 |
| 6.1 | 5.29 | 5.39 | 5.15 | 0.14 | 3.43 | 3.33 | 1.93 | 0.22 | 2.377 | 0.609 | 37.66 | 19.3 |
| 6.2 | 5.11 | 5.16 | 5.05 | 0.08 | 3.60 | 3.49 | 2.36 | 0.38 | 2.357 | 0.668 | 41.99 | 19.6 |
| 6.3 | 4.88 | 4.95 | 4.74 | -0.06 | 3.92 | 3.76 | 2.47 | 0.35 | 2.321 | 0.728 | 46.51 | 19.7 |
| 6.4 | 4.18 | 4.56 | 4.73 | -0.11 | 4.06 | 3.89 | 2.45 | 0.25 | 2.254 | 0.768 | 49.84 | 19.5 |
| 6.5 | 3.81 | 4.17 | 4.73 | -0.08 | 3.56 | 3.85 | 2.72 | 0.19 | 2.196 | 0.768 | 50.63 | 18.9 |
| 6.6 | 3.90 | 3.93 | 4.37 | -0.11 | 3.38 | 3.63 | 2.92 | 0.12 | 2.157 | 0.767 | 51.29 | 18.3 |
| 6.7 | 3.79 | 3.90 | 4.07 | 0.01 | 3.34 | 3.44 | 2.72 | -0.02 | 2.116 | 0.749 | 50.85 | 17.6 |
| 6.8 | 3.88 | 3.92 | 4.16 | 0.21 | 3.18 | 3.44 | 2.45 | 0.05 | 2.119 | 0.712 | 49.10 | 17.3 |
| 6.9 | 3.92 | 3.88 | 4.45 | 0.25 | 3.35 | 3.40 | 2.54 | 0.23 | 2.146 | 0.722 | 50.51 | 17.7 |
| 7.0 | 3.77 | 3.95 | 4.45 | 0.15 | 3.39 | 3.50 | 2.83 | 0.33 | 2.151 | 0.753 | 53.44 | 18.1 |
| 7.1 | 3.75 | 3.77 | 4.35 | 0.08 | 3.36 | 3.69 | 2.94 | 0.35 | 2.137 | 0.780 | 56.10 | 18.2 |
| 7.2 | 3.75 | 3.58 | 4.39 | -0.01 | 3.47 | 3.69 | 3.08 | 0.38 | 2.133 | 0.801 | 58.43 | 18.5 |
| 7.3 | 3.60 | 3.41 | 4.29 | -0.09 | 3.60 | 3.67 | 3.38 | 0.27 | 2.115 | 0.840 | 62.16 | 18.8 |
| 7.4 | 3.43 | 3.29 | 4.07 | -0.02 | 3.61 | 3.54 | 3.55 | 0.22 | 2.082 | 0.857 | 64.28 | 18.6 |
| 7.5 | 3.31 | 3.34 | 3.75 | -0.04 | 3.55 | 3.44 | 3.74 | 0.24 | 2.055 | 0.870 | 66.15 | 18.5 |
| 7.6 | 3.32 | 3.46 | 3.38 | -0.02 | 3.52 | 3.55 | 3.59 | 0.18 | 2.036 | 0.873 | 67.23 | 18.4 |
| 7.7 | 3.24 | 3.31 | 3.37 | 0.06 | 3.61 | 3.77 | 3.35 | 0.21 | 2.022 | 0.884 | 69.03 | 18.4 |
| 7.8 | 3.17 | 3.15 | 3.43 | 0.04 | 3.61 | 3.80 | 3.40 | 0.30 | 2.012 | 0.896 | 70.80 | 18.5 |
| 7.9 | 3.17 | 2.90 | 3.35 | -0.01 | 3.67 | 3.86 | 3.46 | 0.27 | 1.996 | 0.918 | 73.46 | 18.7 |
| 8.0 | 3.04 | 2.73 | 3.32 | 0.05 | 3.97 | 3.68 | 3.52 | 0.27 | 1.979 | 0.941 | 76.30 | 18.9 |
| 8.1 | 2.50 | 2.73 | 3.19 | 0.06 | 3.97 | 3.58 | 3.69 | 0.39 | 1.936 | 0.968 | 79.49 | 19.0 |
| 8.2 | 2.33 | 2.72 | 2.90 | -0.07 | 3.55 | 3.57 | 3.73 | 0.46 | 1.889 | 0.957 | 79.55 | 18.4 |
| 8.3 | 2.47 | 2.72 | 2.73 | -0.20 | 3.41 | 3.62 | 3.59 | 0.41 | 1.877 | 0.942 | 79.24 | 18.1 |
| 8.4 | 2.47 | 2.57 | 2.64 | -0.25 | 3.41 | 3.70 | 3.48 | 0.29 | 1.861 | 0.949 | 80.79 | 18.1 |
| 8.5 | 2.47 | 2.37 | 2.62 | -0.22 | 3.36 | 3.65 | 3.36 | 0.21 | 1.836 | 0.942 | 81.13 | 17.8 |
| 8.6 | 2.49 | 2.25 | 2.68 | -0.16 | 3.43 | 3.50 | 3.34 | 0.20 | 1.830 | 0.935 | 81.50 | 17.7 |
| 8.7 | 2.33 | 2.23 | 2.62 | -0.16 | 3.44 | 3.35 | 3.43 | 0.21 | 1.811 | 0.940 | 82.85 | 17.6 |
| 8.8 | 2.30 | 2.28 | 2.55 | -0.14 | 3.30 | 3.19 | 3.41 | 0.15 | 1.795 | 0.919 | 82.00 | 17.1 |
| 8.9 | 2.34 | 2.43 | 2.44 | -0.01 | 3.31 | 3.15 | 3.43 | 0.22 | 1.801 | 0.915 | 82.58 | 17.0 |
| 9.0 | 2.28 | 2.50 | 2.32 | -0.10 | 3.25 | 3.18 | 3.31 | 0.39 | 1.787 | 0.909 | 82.89 | 16.8 |
| 9.1 | 2.39 | 2.67 | 2.36 | -0.26 | 3.16 | 3.16 | 3.16 | 0.36 | 1.801 | 0.878 | 80.96 | 16.5 |
| 9.2 | 2.51 | 2.90 | 2.50 | -0.31 | 3.28 | 3.43 | 3.14 | 0.26 | 1.850 | 0.887 | 82.75 | 17.0 |
| 9.3 | 2.44 | 2.84 | 2.53 | -0.26 | 3.40 | 3.84 | 3.18 | 0.21 | 1.863 | 0.932 | 87.88 | 17.8 |
| 9.4 | 2.46 | 2.46 | 2.66 | -0.25 | 3.32 | 4.14 | 3.18 | 0.27 | 1.855 | 0.956 | 91.08 | 18.2 |
| 9.5 | 2.67 | 2.10 | 2.80 | -0.36 | 3.43 | 4.00 | 3.33 | 0.32 | 1.859 | 0.965 | 92.87 | 18.6 |
| 9.6 | 2.88 | 2.10 | 3.07 | -0.53 | 3.78 | 3.78 | 3.58 | 0.23 | 1.905 | 0.974 | 94.77 | 19.1 |
| 9.7 | 2.74 | 2.33 | 2.84 | -0.57 | 4.44 | 3.99 | 4.43 | -0.02 | 1.959 | 1.094 | 107.58 | 21.4 |
| 9.8 | 2.04 | 2.00 | 2.14 | -0.38 | 4.92 | 4.33 | 4.28 | -0.16 | 1.874 | 1.204 | 119.60 | 22.8 |
| 9.9 | 1.16 | 1.79 | 2.24 | -0.27 | 4.74 | 4.38 | 4.29 | -0.11 | 1.806 | 1.238 | 124.24 | 23.4 |
| 10.0 | 0.80 | 1.32 | 1.94 | -0.22 | 4.06 | 4.55 | 4.78 | -0.08 | 1.735 | 1.286 | 130.37 | 24.2 |
| 10.1 | 1.00 | 0.81 | 1.07 | -0.24 | 3.66 | 4.19 | 4.74 | -0.01 | 1.622 | 1.293 | 132.40 | 24.1 |
| 10.2 | 1.19 | 0.84 | 0.86 | -0.32 | 3.63 | 3.77 | 4.16 | -0.09 | 1.571 | 1.227 | 126.87 | 22.6 |
| 10.3 | 1.26 | 0.88 | 0.77 | -0.23 | 3.76 | 3.65 | 4.14 | -0.19 | 1.571 | 1.225 | 127.83 | 22.5 |
| 10.4 | 1.07 | 0.97 | 0.43 | -0.12 | 4.06 | 3.60 | 3.88 | -0.17 | 1.542 | 1.248 | 131.52 | 23.2 |
| 10.5 | 0.48 | 0.87 | 0.33 | -0.07 | 3.99 | 3.72 | 3.41 | -0.11 | 1.468 | 1.262 | 134.30 | 23.7 |
| 10.6 | 0.32 | 0.64 | 0.66 | -0.09 | 3.49 | 3.60 | 3.14 | -0.06 | 1.413 | 1.208 | 129.73 | 22.4 |
| 10.7 | 0.40 | 0.61 | 0.71 | -0.09 | 3.27 | 3.45 | 3.37 | -0.07 | 1.412 | 1.191 | 129.21 | 22.0 |
| 10.8 | 0.47 | 0.52 | 0.42 | -0.08 | 3.13 | 3.38 | 3.22 | -0.03 | 1.369 | 1.184 | 129.65 | 21.9 |
| 10.9 | 0.55 | 0.51 | 0.54 | -0.13 | 3.10 | 3.20 | 2.99 | -0.03 | 1.355 | 1.142 | 126.21 | 20.9 |
| 11.0 | 0.51 | 0.52 | 0.51 | -0.14 | 3.14 | 3.18 | 3.01 | -0.06 | 1.354 | 1.149 | 128.08 | 21.1 |
| 11.1 | 0.41 | 0.50 | 0.44 | -0.11 | 3.03 | 3.10 | 2.82 | -0.09 | 1.316 | 1.133 | 127.41 | 20.8 |
| 11.2 | 0.47 | 0.49 | 0.62 | -0.11 | 3.00 | 3.12 | 2.67 | -0.08 | 1.324 | 1.107 | 125.63 | 20.0 |
| 11.3 | 0.33 | 0.39 | 0.74 | -0.10 | 3.05 | 3.08 | 2.80 | -0.13 | 1.322 | 1.124 | 128.79 | 20.6 |
| 11.4 | 0.19 | 0.34 | 0.63 | -0.03 | 2.94 | 3.04 | 2.84 | -0.15 | 1.295 | 1.135 | 131.14 | 21.0 |
| 11.5 | 0.08 | 0.19 | 0.63 | 0.04 | 2.79 | 3.00 | 2.82 | -0.12 | 1.262 | 1.137 | 132.53 | 21.3 |
| 11.6 | 0.06 | 0.06 | 0.56 | 0.10 | 2.60 | 2.81 | 2.87 | -0.06 | 1.224 | 1.127 | 132.52 | 21.4 |
| 11.7 | 0.14 | 0.09 | 0.44 | 0.11 | 2.44 | 2.60 | 2.85 | 0.02 | 1.196 | 1.099 | 130.37 | 20.8 |
| 11.8 | 0.27 | 0.16 | 0.36 | 0.09 | 2.45 | 2.52 | 2.77 | 0.12 | 1.195 | 1.080 | 129.15 | 20.2 |
| 11.9 | 0.12 | 0.18 | 0.33 | -0.01 | 2.55 | 2.47 | 2.75 | 0.18 | 1.185 | 1.093 | 131.82 | 20.6 |
| 12.0 | -0.02 | 0.18 | 0.19 | -0.09 | 2.32 | 2.43 | 2.73 | 0.14 | 1.143 | 1.090 | 132.59 | 20.9 |
| 12.1 | 0.06 | 0.17 | 0.10 | -0.10 | 2.15 | 2.38 | 2.60 | 0.11 | 1.114 | 1.065 | 130.62 | 20.5 |
| 12.2 | 0.14 | 0.18 | 0.07 | -0.13 | 2.10 | 2.31 | 2.52 | 0.13 | 1.105 | 1.045 | 129.19 | 19.9 |
| 12.3 | 0.11 | 0.18 | -0.04 | -0.19 | 2.11 | 2.31 | 2.45 | 0.11 | 1.091 | 1.050 | 130.91 | 20.3 |
| 12.4 | 0.04 | 0.12 | -0.13 | -0.23 | 1.99 | 2.26 | 2.29 | 0.05 | 1.046 | 1.042 | 130.92 | 20.7 |
| 12.5 | 0.10 | 0.09 | -0.15 | -0.22 | 1.85 | 2.18 | 2.12 | -0.01 | 1.015 | 1.008 | 127.74 | 20.1 |
| 12.6 | 0.15 | 0.06 | -0.12 | -0.19 | 1.80 | 2.10 | 1.99 | -0.05 | 0.998 | 0.983 | 125.54 | 19.6 |
| 12.7 | 0.16 | 0.05 | -0.12 | -0.15 | 1.73 | 1.99 | 1.87 | -0.06 | 0.973 | 0.957 | 123.21 | 19.2 |
| 12.8 | 0.22 | 0.10 | -0.09 | -0.14 | 1.64 | 1.90 | 1.73 | -0.03 | 0.957 | 0.916 | 118.89 | 18.2 |
| 12.9 | 0.29 | 0.11 | -0.03 | -0.17 | 1.60 | 1.89 | 1.61 | -0.05 | 0.956 | 0.888 | 116.16 | 17.4 |
| 13.0 | 0.32 | 0.07 | 0.06 | -0.17 | 1.59 | 1.78 | 1.52 | -0.06 | 0.945 | 0.862 | 113.60 | 16.7 |
| 13.1 | 0.33 | 0.13 | 0.13 | -0.17 | 1.56 | 1.66 | 1.47 | -0.09 | 0.942 | 0.830 | 110.16 | 15.8 |
| 13.2 | 0.34 | 0.22 | 0.17 | -0.14 | 1.51 | 1.64 | 1.43 | -0.13 | 0.947 | 0.807 | 108.03 | 15.0 |
| 13.5 | 0.52 | 0.25 | 0.35 | -0.10 | 1.39 | 1.49 | 1.26 | -0.13 | 0.950 | 0.726 | 99.31 | 12.4 |
| 14.0 | 0.55 | 0.38 | 0.55 | -0.01 | 1.35 | 1.26 | 1.18 | -0.15 | 0.962 | 0.657 | 93.26 | 10.2 |
| 14.5 | 0.74 | 0.69 | 0.76 | 0.06 | 1.04 | 1.12 | 1.01 | -0.10 | 1.004 | 0.527 | 77.45 | 6.5 |
| 15.0 | 1.04 | 0.89 | 1.01 | 0.10 | 1.04 | 1.08 | 0.93 | -0.02 | 1.092 | 0.465 | 70.69 | 5.0 |
| 15.5 | 1.35 | 1.27 | 1.36 | 0.06 | 1.08 | 1.17 | 1.04 | 0.07 | 1.235 | 0.445 | 69.85 | 4.9 |
| 16.0 | 1.57 | 1.33 | 1.57 | -0.03 | 1.43 | 1.31 | 1.20 | 0.11 | 1.320 | 0.497 | 80.64 | 6.3 |
| 16.5 | 1.87 | 1.59 | 1.77 | 0.02 | 1.80 | 1.63 | 1.79 | 0.03 | 1.451 | 0.600 | 100.31 | 8.9 |
| 17.0 | 1.25 | 1.27 | 1.11 | -0.12 | 2.43 | 2.05 | 2.38 | -0.02 | 1.378 | 0.829 | 142.84 | 13.1 |
| 17.5 | 1.06 | 1.17 | 0.93 | 0.04 | 2.52 | 2.23 | 2.17 | -0.08 | 1.340 | 0.860 | 152.55 | 13.8 |
| 18.0 | 0.39 | 0.80 | 0.79 | -0.04 | 2.64 | 2.44 | 2.25 | -0.05 | 1.263 | 0.967 | 176.33 | 16.6 |

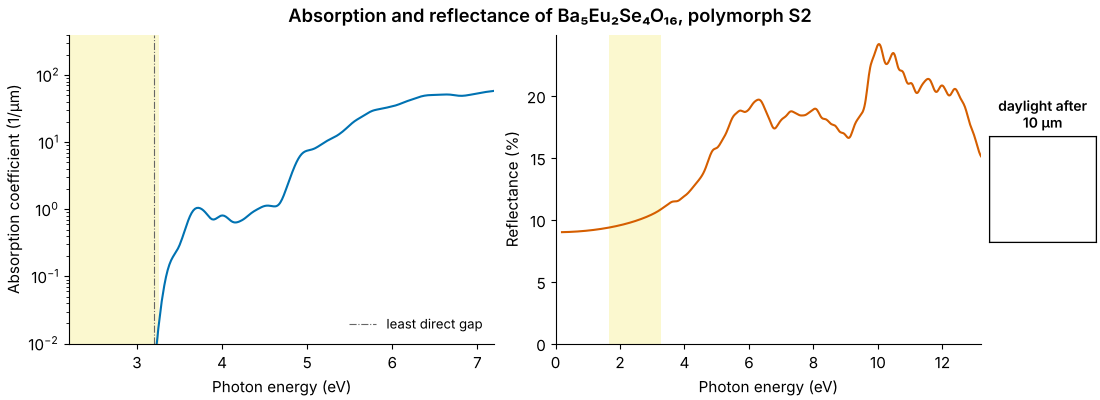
The absorption coefficient of the mean permittivity (left), and the reflectance face on as a mean over polarisations, smoothed by 0.05 eV (middle), moved up by 0.31 eV to HSE06's gap. Yellow marks the visible range. The square is the colour of daylight after 10 µm of the crystal, with no loss to reflection.

Daylight that has passed 10 µm of the crystal has the CIELAB coordinates L* 100, a* 0, b* 0, which is colourless. With no shift it has L* 100, a* -1, b* 2, which is colourless. Daylight and the eye are the CIE's standards, D65 and the observer of 1931. Excitons, which are left out, absorb below the gap, and so could colour it.

These are the most prominent peaks of the mean ε₂ between bands below 13 eV, after smoothing by 0.1 eV. The shares are those of the transitions within 0.25 eV of each, by the shells on which they start and end.

| Energy (eV) | ε₂ | Largest shares |
| --- | --- | --- |
| 8.04 | 3.71 | O p → O p 22%, O p → Ba d 20% and O p → Se p 15% |
| 9.88 | 4.45 | O p → Ba d 17%, O p → O p 16% and O p → Eu f 13% |

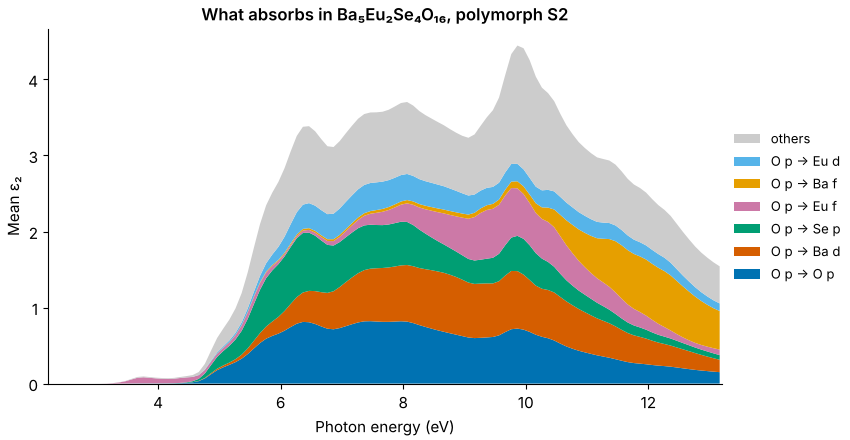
The mean ε₂, moved up by 0.31 eV to HSE06's gap, smoothed by 0.1 eV and split by the shells on which its transitions start and end. The shares are those at the coarser mesh's points, by the states' weights in the atoms' spheres.

#### Energy loss and films

A fast electron loses energy in proportion to −Im(1/ε), which peaks at a plasmon, where ε₁ passes through zero. A peak at which ε₁ stays far from zero comes from transitions between bands, and the main plasmon can lie above the range shown. Local fields, which are left out, move such peaks, and transitions above 30 eV count here only by their static part.

A free-standing film of thickness d passes the share |(1 − r²) e^(iδ) / (1 − r² e^(2iδ))|² of the light, with r = (√ε − 1)/(√ε + 1) and δ = 2π √ε d/λ. The table gives it in %, for the mean permittivity.

| Wavelength (nm) | 50 nm | 200 nm | 1000 nm |
| --- | --- | --- | --- |
| 193 | 5.9 | 0.0 | 0.0 |
| 248 | 60.9 | 15.8 | 0.0 |
| 355 | 64.0 | 72.2 | 55.1 |
| 405 | 65.6 | 97.9 | 72.7 |
| 486 | 69.4 | 68.5 | 96.4 |
| 589 | 74.7 | 77.3 | 68.5 |
| 656 | 77.7 | 91.0 | 82.5 |
| 1064 | 89.1 | 77.7 | 69.3 |
| 1550 | 94.4 | 69.6 | 71.5 |
| 2500 | 97.7 | 78.0 | 69.7 |

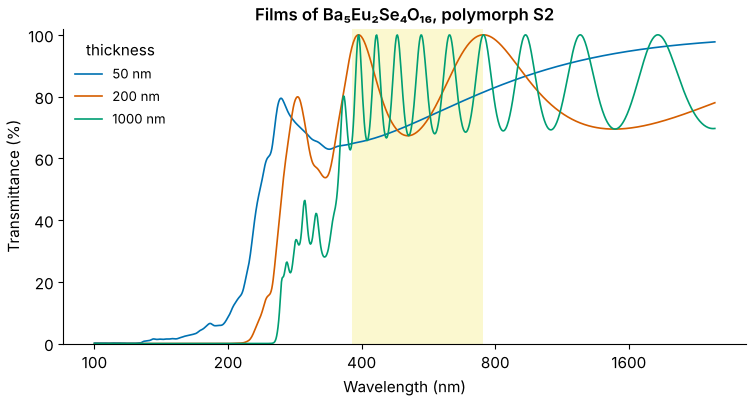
The transmittance of free-standing films of fine grains, with their interference fringes, moved up by 0.31 eV to HSE06's gap. Yellow marks the visible range.

#### Refractive index

Under the gap the principal indices are the roots of the tensor's eigenvalues, and the birefringence is the greatest less the least. The lattice's part, which lowers the index in the infrared, is left out.

| Wavelength (nm) | Least | Middle | Greatest | Mean | Birefringence |
| --- | --- | --- | --- | --- | --- |
| 405 | 1.900 | 1.986 | 1.993 | 1.960 | 0.093 |
| 486 | 1.868 | 1.946 | 1.952 | 1.922 | 0.084 |
| 589 | 1.848 | 1.922 | 1.927 | 1.899 | 0.079 |
| 656 | 1.840 | 1.912 | 1.918 | 1.890 | 0.077 |
| 1064 | 1.821 | 1.890 | 1.895 | 1.869 | 0.073 |
| 1550 | 1.815 | 1.883 | 1.887 | 1.862 | 0.072 |
| 2500 | 1.812 | 1.879 | 1.884 | 1.858 | 0.072 |
| 5000 | 1.811 | 1.878 | 1.882 | 1.857 | 0.071 |

The Abbe number is (n₅₈₉ − 1)/(n₄₈₆ − n₆₅₆) = 0.8990/0.03214 = 28. Infrared phonons and excitons, which are missing, would both lower it.

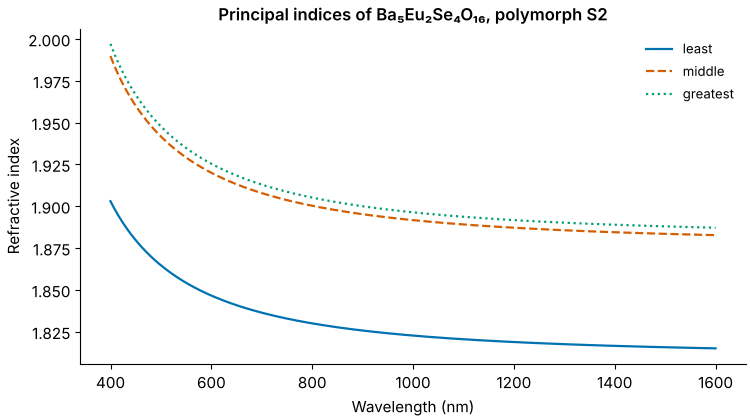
The three principal refractive indices where the crystal doesn't absorb by direct transitions, moved up by 0.31 eV to HSE06's gap. The lattice's part is left out.

Up to 2.40 eV the mean permittivity fits Sellmeier's form n² = 1.9955 + 1.4512 λ²/(λ² − 0.03460), with λ in µm, and misses by 4.0e-05 as a root mean square. From it come the group index, n − λ dn/dλ, and the dispersion of the group velocity, λ³/(2πc²) d²n/dλ². The lattice's part, which turns the dispersion negative in the infrared, is left out.

| Wavelength (nm) | Index | Group index | Dispersion (fs²/mm) |
| --- | --- | --- | --- |
| 589 | 1.899 | 1.993 | 333 |
| 656 | 1.890 | 1.963 | 281 |
| 1064 | 1.869 | 1.894 | 148 |
| 1550 | 1.862 | 1.874 | 97 |
| 2500 | 1.859 | 1.863 | 58 |

#### As a solar absorber

A film of thickness d with a mirror behind it absorbs the share 1 − exp(−2αd) of each energy in the standard spectrum AM1.5G (ASTM G173, 1000 W/m²), which gives its short-circuit current J. Its dark current is taken as the emission of a perfect absorber with its gap of 3.0798 eV, without spin–orbit coupling, at 300 K: J₀ = 2πq (kT)³ (x² + 2x + 2) exp(−x)/(h³c²) = 7.21e-46 mA/cm², with q the electron's charge and x the gap over kT. So a weak edge lowers the current, and isn't allowed to raise the open-circuit voltage, V = kT ln(J/J₀ + 1)/q. The efficiency is the greatest power on the diode's curve, J × V × the fill factor, over the sunlight's. All the sunlight above the gap would give 1.4 mA/cm² and 3.7%, which is Shockley and Queisser's limit. Defects, reflection and transport are left out.

| Thickness (nm) | J (mA/cm²) | Share of the light above the gap (%) | V (V) | Fill factor | Efficiency (%) |
| --- | --- | --- | --- | --- | --- |
| 50 | 0.04 | 3 | 2.603 | 0.945 | 0.1 |
| 100 | 0.07 | 5 | 2.620 | 0.945 | 0.2 |
| 200 | 0.14 | 9 | 2.636 | 0.945 | 0.3 |
| 500 | 0.29 | 20 | 2.655 | 0.946 | 0.7 |
| 1000 | 0.44 | 30 | 2.666 | 0.946 | 1.1 |
| 2000 | 0.59 | 41 | 2.674 | 0.946 | 1.5 |
| 5000 | 0.76 | 53 | 2.680 | 0.946 | 1.9 |

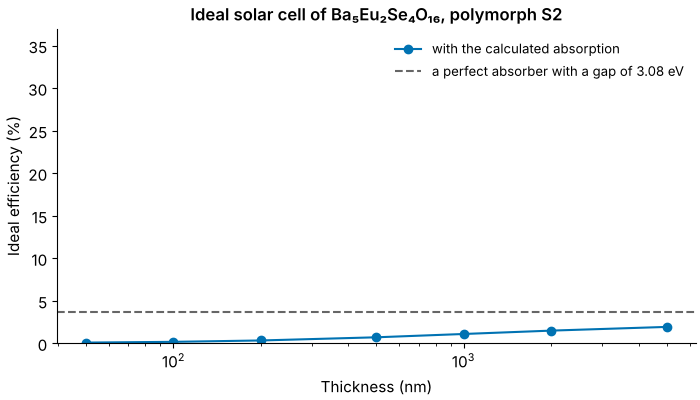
An ideal solar cell's efficiency against the film's thickness, with two passes of the light and a perfect absorber's dark current.

#### Error bars

Each value was found again from the coarser mesh's spectrum, and with the gap raised by its own error bar. Its error bar is the root of the sum of the two changes' squares. That covers the sampling of the Brillouin zone alone. The last column has each value with r²SCAN+rVV10+U's own gap. Neither covers excitons, local fields or the lattice's motion.

|  | Finer mesh | Coarser mesh | Gap raised by its error bar | ± | Shifted by 0.09 eV | With no shift |
| --- | --- | --- | --- | --- | --- | --- |
| Mean electronic permittivity after the shift | 3.447 | 3.439 | 3.442 | 0.009 | 3.506 | 3.533 |
| Least principal permittivity | 3.277 | 3.260 | 3.273 | 0.017 | 3.330 | 3.353 |
| Greatest principal permittivity | 3.540 | 3.536 | 3.535 | 0.006 | 3.603 | 3.631 |
| Mean index at 589 nm | 1.8990 | 1.8967 | 1.8975 | 0.0027 | 1.9191 | 1.9283 |
| Birefringence at 589 nm without local fields | 0.0792 | 0.0839 | 0.0789 | 0.0047 | 0.0822 | 0.0837 |
| Abbe number | 28.0 | 28.0 | 28.2 | 0.2 | 25.5 | 24.5 |
| Energy at which absorption first reaches 1 per µm (eV) | 3.675 | 3.699 | 3.690 | 0.029 | 4.229 | 4.151 |
| Absorption 0.5 eV above the least direct gap (1/µm) | 1.05 | 1.01 | 1.05 | 0.04 | 0.98 | 0.95 |
| Absorption 1 eV above the least direct gap (1/µm) | 0.66 | 2.06 | 0.66 | 1.40 | 0.62 | 0.60 |
| Ideal solar efficiency of a 500 nm film (%) | 0.72 | 0.70 | 0.68 | 0.04 | 1.19 | 1.45 |
| Ideal solar efficiency of a 2 µm film (%) | 1.50 | 1.31 | 1.44 | 0.20 | 2.49 | 3.10 |
| Solar limit of a perfect absorber with the same gap (%) | 3.70 | 3.70 | 3.51 | 0.18 | 6.28 | 7.66 |
| Reflectance at 589 nm (%) | 9.62 | 9.58 | 9.60 | 0.04 | 9.91 | 10.05 |

The error bar of HSE06's gaps is the 0.0164 eV between its two meshes, and covers the mesh alone.

#### Limits

The r²SCAN+U run that starts HSE06 has a gap of 2.97 eV, against the spectrum's 2.77. It may have filled other orbitals of the open shell, or missed an edge's k-point, so what rests on it is uncertain by about that difference.

The run with spin–orbit coupling gave no result, because it ran out of time.

The least gap is 0.12 eV under the least direct one, and absorption between the two, which needs a phonon, a turned spin or both, is left out.

The filling of the f shell comes from one start, and other fillings weren't searched here.

The band edges were sought only at the meshes' points, so the gaps are upper limits, which the error bars don't cover.

The shift rests on HSE06. Another hybrid can give another gap, which the error bars don't cover.

Local fields differ between the axes, so they can change the birefringence by far more than its error bar here. A self-consistent response to a field includes them, and this spectrum doesn't.

Gaussians at a few k-points give the absorption just above the edge as separate bumps, and what they spill under the least direct gap is cut from ε₂ but kept in ε₁. So the onset and any thin film's efficiency are rough.

Transitions within an open shell (d–d or f–f), which are weak but can set a crystal's colour, aren't described by independent electrons. Nor are the multiplets and the pull of a hole left in such a shell, so an edge that starts on one is rough.



Further known sources of error: the limited number of empty bands; the electrons' incomplete convergence; the choice of spin order or orbital filling.

